# Simulated properties of K3RbV8Ag3AuO24, polymorph S751

The nominal charges in K3RbV8Ag3AuO24 are K +1, Rb +1, V +5, Ag +1, Au +1 and O -2. A structure search gave the polymorphs and their orderings their names. “The learned potential” is the interatomic potential of that search. Our DFT code, like VASP, is a plane-wave DFT code. These logs supplement a report on the compound, whose other calculations supply the inputs that aren't derived here.

S751, an ordered state, as relaxed in r²SCAN+rVV10 with no U, in fractional coordinates:
P1; a 9.174, b 9.320, c 9.360, α 108.3, β 104.3, γ 115.5
K 0.200 0.328 0.396
K 0.292 0.658 0.094
K 0.824 0.692 0.657
Rb 0.317 0.925 0.877
V 0.039 0.158 0.891
V 0.930 0.351 0.669
V 0.507 0.827 0.589
V 0.527 0.646 0.857
V 0.511 0.202 0.416
V 0.480 0.402 0.176
V 0.945 0.789 0.085
V 0.056 0.604 0.330
Ag 0.755 0.103 0.166
Ag 0.596 0.302 0.827
Ag 0.818 0.920 0.385
Au 0.206 0.081 0.600
O 0.707 0.315 0.608
O 0.977 0.295 0.835
O 0.719 0.628 0.912
O 0.494 0.671 0.670
O 0.501 0.045 0.266
O 0.073 0.567 0.749
O 0.952 0.958 0.223
O 0.350 0.460 0.816
O 0.329 0.116 0.453
O 0.944 0.236 0.504
O 0.085 0.870 0.011
O 0.550 0.818 0.009
O 0.241 0.308 0.086
O 0.523 0.375 0.364
O 0.294 0.689 0.404
O 0.004 0.662 0.168
O 0.079 0.037 0.743
O 0.584 0.616 0.225
O 0.528 0.010 0.718
O 0.948 0.381 0.246
O 0.880 0.018 0.915
O 0.540 0.300 0.049
O 0.677 0.886 0.542
O 0.009 0.687 0.479
Rb has 7 O at 2.67–3.19 Å; K has 8 to 10 O at 2.66–3.07 Å; V has 4 O at 1.61–1.83 Å; Ag has 2 or 4 O at 2.14–2.52 Å; Au has 2 O at 2.00–2.01 Å.
By those neighbours, no two Rb share an anion; the K polyhedra share corners and edges with one another and form chains; the V polyhedra share corners with one another and form chains; no two Ag share an anion; no two Au share an anion. All the bonds between cations and anions together form a three-dimensional network.

A calculation below may use another cell or other axes, or relax the structure again.

## Charges and bonding of K3RbV8Ag3AuO24 in polymorph S751

It is one ordered structure, in space group P1.

Bader's analysis divides space at the surfaces across which the electron density has no gradient, so that each nucleus has a basin. The basins were found in the density of all electrons, rebuilt from the projector-augmented waves, with the weights of Yu and Trinkle in critic2. The smooth valence density was then added up in them, since a grid can't resolve the cusps at the nuclei.

The cell has 40 atoms, and these vectors in Å, which fix the axes x, y and z and all fractional coordinates: a₁ = (9.3690, -0.1086, 0.0196); a₂ = (-4.0640, 8.4318, -0.0017); a₃ = (-2.8451, -3.8931, 7.8046). The density is that of r²SCAN+rVV10 in VASP at 600 eV, on a 3×3×2 mesh of k-points, and is tabulated on a grid of 144×144×144 points.

```
       N       E                     dE             d eps       ncg     rms          rms(c)
DAV:   1    -0.499862020642E+03   -0.49986E+03   -0.14763E+01  8080   0.411E+01    0.250E+01
DAV:   2    -0.499388789470E+03    0.47323E+00   -0.73215E+00  8088   0.461E+01    0.178E+01
DAV:   3    -0.498637384296E+03    0.75141E+00   -0.37253E+00  8232   0.349E+01    0.149E+01
DAV:   4    -0.498376194207E+03    0.26119E+00   -0.13256E+00  8312   0.149E+01    0.417E+00
DAV:   5    -0.498304982246E+03    0.71212E-01   -0.39850E-01  7784   0.880E+00    0.269E+00
DAV:   6    -0.498301595418E+03    0.33868E-02   -0.14059E-01  8312   0.399E+00    0.201E+00
DAV:   7    -0.498301270495E+03    0.32492E-03   -0.24820E-02  8488   0.174E+00    0.373E-01
DAV:   8    -0.498301524311E+03   -0.25382E-03   -0.83353E-03  8600   0.861E-01    0.516E-01
DAV:   9    -0.498301622563E+03   -0.98252E-04   -0.23810E-03  8600   0.483E-01    0.200E-01
DAV:  10    -0.498301664661E+03   -0.42098E-04   -0.84694E-04  8488   0.261E-01    0.109E-01
DAV:  11    -0.498301703694E+03   -0.39033E-04   -0.42054E-04  8416   0.192E-01    0.119E-01
DAV:  12    -0.498301707515E+03   -0.38207E-05   -0.16213E-04  6328   0.110E-01    0.757E-02
DAV:  13    -0.498301711084E+03   -0.35695E-05   -0.89482E-05  5616   0.899E-02
   1 F= -.49830171E+03 E0= -.49830171E+03  d E =-.176091E-37
```

This is critic2's table, with the atoms in order of atomic number. Volumes are in bohr³, each of 0.14818 Å³. The last column has the valence electrons in each basin, and the columns cp, ncp and mult, which label the sites, aren't used. Nor are Pop and Lap, the sums of the whole density and its Laplacian, which the cusps spoil.

```
* Integrated atomic properties
# Integrable properties 1 to 4
# Id   cp   ncp   Name  Z   mult     Volume            Pop             Lap          electrons
  1    1    1      O    8   --   1.04759403E+02  9.09086765E+00 -8.48990535E-01  7.11413542E+00
  2    2    2      O    8   --   1.11968685E+02  9.06354647E+00 -5.62212818E-01  7.08111791E+00
  3    3    3      O    8   --   1.01529382E+02  9.12330898E+00 -2.50571467E+00  7.13059776E+00
  4    4    4      O    8   --   1.12087611E+02  9.11559802E+00  4.92227497E+00  7.13827355E+00
  5    5    5      O    8   --   1.18336677E+02  8.90243904E+00 -1.98927909E+00  6.90943964E+00
  6    6    6      O    8   --   1.18322646E+02  8.92935327E+00 -1.99195305E+00  6.92348458E+00
  7    7    7      O    8   --   9.43459587E+01  9.00872167E+00  9.53376163E-02  6.96393518E+00
  8    8    8      O    8   --   1.12432764E+02  8.89602683E+00  4.92978194E+00  6.90563327E+00
  9    9    9      O    8   --   1.02466370E+02  8.95865091E+00 -1.77135419E+00  6.97760541E+00
  10   10   10     O    8   --   1.02609912E+02  8.94865722E+00  1.07857339E+01  6.95399731E+00
  11   11   11     O    8   --   1.15131562E+02  8.90769404E+00 -3.63822889E+00  6.92200694E+00
  12   12   12     O    8   --   9.59708688E+01  8.97189885E+00  2.68175009E-01  6.98644361E+00
  13   13   13     O    8   --   1.13298939E+02  9.09240763E+00  4.85057537E-01  7.11309541E+00
  14   14   14     O    8   --   1.15935739E+02  9.11631365E+00 -2.95928398E+00  7.13174496E+00
  15   15   15     O    8   --   1.15743847E+02  9.16031499E+00 -1.56730124E+01  7.13468060E+00
  16   16   16     O    8   --   1.17466864E+02  9.10541922E+00  4.31229649E+00  7.11117777E+00
  17   17   17     O    8   --   9.23320305E+01  8.99802294E+00 -9.03609134E-01  6.98872002E+00
  18   18   18     O    8   --   1.12656556E+02  8.90729994E+00  1.12557430E-02  6.92602579E+00
  19   19   19     O    8   --   1.08341832E+02  8.94637668E+00 -3.70384040E-01  6.94955322E+00
  20   20   20     O    8   --   1.17650157E+02  8.94996921E+00 -3.68749133E-01  6.97210594E+00
  21   21   21     O    8   --   1.08718702E+02  8.87387370E+00  7.56036747E-01  6.86733102E+00
  22   22   22     O    8   --   1.11585465E+02  8.94941831E+00 -2.85240768E+00  6.95038476E+00
  23   23   23     O    8   --   1.06389862E+02  8.93433689E+00 -5.57062400E+00  6.94701750E+00
  24   24   24     O    8   --   1.22731993E+02  8.93051764E+00 -1.13537830E+00  6.92640182E+00
  25   25   25     K    19  --   1.25810723E+02  1.80646043E+01 -6.55871528E+00  8.12777249E+00
  26   26   26     K    19  --   1.27533305E+02  1.77368101E+01  1.94747372E-02  8.11818513E+00
  27   27   27     K    19  --   1.23856459E+02  1.80913577E+01  1.95538751E+00  8.12260215E+00
  28   28   28     V    23  --   5.23747824E+01  2.02618907E+01 -1.11976119E+00  1.07757173E+01
  29   29   29     V    23  --   5.36862743E+01  2.01272564E+01  1.47687471E+00  1.07970366E+01
  30   30   30     V    23  --   5.39501615E+01  2.38079673E+01  2.19642645E+01  1.07953747E+01
  31   31   31     V    23  --   5.30473037E+01  2.06171245E+01 -1.11010737E+00  1.08054923E+01
  32   32   32     V    23  --   5.44756237E+01  2.03788793E+01  1.55216300E+00  1.07895755E+01
  33   33   33     V    23  --   5.47511877E+01  2.07383369E+01  2.45962416E+00  1.08048301E+01
  34   34   34     V    23  --   5.30469285E+01  2.03265786E+01  4.09920973E-01  1.07932172E+01
  35   35   35     V    23  --   5.44969156E+01  2.04107922E+01  1.63312045E-02  1.07933890E+01
  36   36   36     Rb   37  --   1.53717091E+02  3.48774691E+01  7.28173270E-01  8.12848107E+00
  37   37   37     Ag   47  --   1.35263895E+02  4.74475116E+01 -6.83276855E+00  1.82257768E+01
  38   38   38     Ag   47  --   1.36649454E+02  4.47266292E+01  1.54095898E+00  1.82494825E+01
  39   39   39     Ag   47  --   1.25283055E+02  4.46120771E+01  1.96344489E+00  1.82209180E+01
  40   40   40     Au   79  --   1.51548249E+02  7.52913519E+01 -1.89003357E+00  1.84272388E+01
------------------------------------------------------------------------------------------------
  Sum                            4.14230524E+03  6.83397671E+02  6.04805095E-12  3.59999999E+02
```

critic2 took 12.1 s, reading the grids included, with 16 threads (AMD EPYC).

The basins hold 360.000 of the cell's 360 valence electrons, and fill 613.83 of its 613.83 Å³. An atom's charge is the valence count that the calculation gives it, less the electrons N in its basin. Its radius is that of a sphere of the basin's volume.

| Site | Atoms | Fractional position | Valence | N | Charge (e) | Volume (Å³) | Radius (Å) |
| --- | --- | --- | --- | --- | --- | --- | --- |
| K1 | 1 | 0.328 0.932 0.128 | 9 | 8.128 | +0.872 | 18.64 | 1.64 |
| K2 | 1 | 0.658 0.564 0.366 | 9 | 8.118 | +0.882 | 18.90 | 1.65 |
| K3 | 1 | 0.692 0.035 0.868 | 9 | 8.123 | +0.877 | 18.35 | 1.64 |
| Rb | 1 | 0.925 0.048 0.608 | 9 | 8.129 | +0.871 | 22.78 | 1.76 |
| V1 | 1 | 0.158 0.267 0.119 | 13 | 10.776 | +2.224 | 7.76 | 1.23 |
| V2 | 1 | 0.351 0.681 0.420 | 13 | 10.797 | +2.203 | 7.96 | 1.24 |
| V3 | 1 | 0.827 0.237 0.320 | 13 | 10.795 | +2.205 | 7.99 | 1.24 |
| V4 | 1 | 0.646 0.790 0.120 | 13 | 10.806 | +2.194 | 7.86 | 1.23 |
| V5 | 1 | 0.202 0.786 0.691 | 13 | 10.790 | +2.210 | 8.07 | 1.24 |
| V6 | 1 | 0.402 0.226 0.923 | 13 | 10.805 | +2.195 | 8.11 | 1.25 |
| V7 | 1 | 0.789 0.704 0.843 | 13 | 10.793 | +2.207 | 7.86 | 1.23 |
| V8 | 1 | 0.604 0.274 0.548 | 13 | 10.793 | +2.207 | 8.08 | 1.24 |
| Ag1 | 1 | 0.103 0.938 0.349 | 19 | 18.226 | +0.774 | 20.04 | 1.69 |
| Ag2 | 1 | 0.302 0.475 0.706 | 19 | 18.250 | +0.750 | 20.25 | 1.69 |
| Ag3 | 1 | 0.920 0.535 0.102 | 19 | 18.221 | +0.779 | 18.57 | 1.64 |
| Au | 1 | 0.081 0.481 0.875 | 19 | 18.427 | +0.573 | 22.46 | 1.75 |
| O1 | 1 | 0.315 0.707 0.608 | 6 | 7.114 | -1.114 | 15.52 | 1.55 |
| O2 | 1 | 0.295 0.460 0.318 | 6 | 7.081 | -1.081 | 16.59 | 1.58 |
| O3 | 1 | 0.628 0.716 0.909 | 6 | 7.131 | -1.131 | 15.05 | 1.53 |
| O4 | 1 | 0.671 0.001 0.177 | 6 | 7.138 | -1.138 | 16.61 | 1.58 |
| O5 | 1 | 0.045 0.779 0.544 | 6 | 6.909 | -0.909 | 17.54 | 1.61 |
| O6 | 1 | 0.567 0.818 0.493 | 6 | 6.923 | -0.923 | 17.53 | 1.61 |
| O7 | 1 | 0.958 0.734 0.006 | 6 | 6.964 | -0.964 | 13.98 | 1.49 |
| O8 | 1 | 0.460 0.644 0.110 | 6 | 6.906 | -0.906 | 16.66 | 1.58 |
| O9 | 1 | 0.116 0.663 0.787 | 6 | 6.978 | -0.978 | 15.18 | 1.54 |
| O10 | 1 | 0.236 0.732 0.293 | 6 | 6.954 | -0.954 | 15.21 | 1.54 |
| O11 | 1 | 0.870 0.859 0.785 | 6 | 6.922 | -0.922 | 17.06 | 1.60 |
| O12 | 1 | 0.818 0.809 0.268 | 6 | 6.986 | -0.986 | 14.22 | 1.50 |
| O13 | 1 | 0.308 0.222 0.067 | 6 | 7.113 | -1.113 | 16.79 | 1.59 |
| O14 | 1 | 0.375 0.011 0.852 | 6 | 7.132 | -1.132 | 17.18 | 1.60 |
| O15 | 1 | 0.689 0.286 0.395 | 6 | 7.135 | -1.135 | 17.15 | 1.60 |
| O16 | 1 | 0.662 0.494 0.658 | 6 | 7.111 | -1.111 | 17.41 | 1.61 |
| O17 | 1 | 0.037 0.294 0.959 | 6 | 6.989 | -0.989 | 13.68 | 1.48 |
| O18 | 1 | 0.616 0.391 0.032 | 6 | 6.926 | -0.926 | 16.69 | 1.59 |
| O19 | 1 | 0.010 0.292 0.481 | 6 | 6.950 | -0.950 | 16.05 | 1.56 |
| O20 | 1 | 0.381 0.135 0.433 | 6 | 6.972 | -0.972 | 17.43 | 1.61 |
| O21 | 1 | 0.018 0.103 0.138 | 6 | 6.867 | -0.867 | 16.11 | 1.57 |
| O22 | 1 | 0.300 0.251 0.760 | 6 | 6.950 | -0.950 | 16.54 | 1.58 |
| O23 | 1 | 0.886 0.345 0.210 | 6 | 6.947 | -0.947 | 15.77 | 1.56 |
| O24 | 1 | 0.687 0.207 0.678 | 6 | 6.926 | -0.926 | 18.19 | 1.63 |

For an error bar the charges were found again in r²SCAN with lighter settings: 500 eV, a 2×2×2 mesh, a grid of 120×120×108 points and no rVV10.

```
* Integrated atomic properties
# Integrable properties 1 to 4
# Id   cp   ncp   Name  Z   mult     Volume            Pop             Lap          electrons
  1    1    1      O    8   --   1.04491017E+02  9.12273005E+00  7.36496338E+00  7.10719996E+00
  2    2    2      O    8   --   1.11723754E+02  9.07328686E+00 -3.04543381E-01  7.07431697E+00
  3    3    3      O    8   --   1.01415622E+02  9.14385399E+00 -3.74233667E+00  7.12531793E+00
  4    4    4      O    8   --   1.12040478E+02  9.12119326E+00  4.74225144E+00  7.13295011E+00
  5    5    5      O    8   --   1.18076544E+02  8.87303787E+00 -2.09710911E-01  6.90289232E+00
  6    6    6      O    8   --   1.18311203E+02  8.96583214E+00 -2.46153504E+00  6.91817546E+00
  7    7    7      O    8   --   9.41611464E+01  8.93913475E+00  2.45894402E-01  6.95879301E+00
  8    8    8      O    8   --   1.12479421E+02  8.91577253E+00 -2.05871031E+00  6.90095790E+00
  9    9    9      O    8   --   1.02425700E+02  8.98152349E+00  7.30541248E+00  6.97345878E+00
  10   10   10     O    8   --   1.02502404E+02  8.89592531E+00  5.32933389E-01  6.94839200E+00
  11   11   11     O    8   --   1.14998440E+02  8.88347654E+00 -2.48409169E+00  6.91679495E+00
  12   12   12     O    8   --   9.58476015E+01  9.14822621E+00  2.53420731E+00  6.98226557E+00
  13   13   13     O    8   --   1.13257990E+02  9.08236735E+00  2.68508213E+01  7.10729016E+00
  14   14   14     O    8   --   1.16034869E+02  9.16472222E+00  2.35286797E+00  7.12635051E+00
  15   15   15     O    8   --   1.15569847E+02  9.08881370E+00 -1.80362925E+00  7.12872928E+00
  16   16   16     O    8   --   1.17264336E+02  9.12855439E+00 -5.20273831E+00  7.10505000E+00
  17   17   17     O    8   --   9.22086926E+01  8.94671630E+00 -4.06634182E-01  6.98442880E+00
  18   18   18     O    8   --   1.12759181E+02  8.88727776E+00  9.69300897E-01  6.92170394E+00
  19   19   19     O    8   --   1.07930008E+02  9.12342632E+00  7.59070179E-01  6.94423300E+00
  20   20   20     O    8   --   1.17594814E+02  8.93267427E+00 -1.17762213E+00  6.96792884E+00
  21   21   21     O    8   --   1.08680069E+02  8.87902528E+00 -9.07853465E+00  6.86197301E+00
  22   22   22     O    8   --   1.11414259E+02  9.12612687E+00  1.20556004E+01  6.94637127E+00
  23   23   23     O    8   --   1.06298100E+02  8.90519827E+00  6.62418844E+00  6.94286660E+00
  24   24   24     O    8   --   1.22480100E+02  8.90097043E+00  2.72131107E+00  6.92038480E+00
  25   25   25     K    19  --   1.25799822E+02  1.77511235E+01  7.48669405E+00  8.12650692E+00
  26   26   26     K    19  --   1.27435233E+02  1.75116191E+01  6.00933375E-01  8.11665964E+00
  27   27   27     K    19  --   1.23771287E+02  1.83429842E+01  4.63659687E+00  8.12101045E+00
  28   28   28     V    23  --   5.27626646E+01  2.38032818E+01 -3.11133642E+01  1.07925324E+01
  29   29   29     V    23  --   5.40436569E+01  1.98372479E+01  6.38433941E-02  1.08149205E+01
  30   30   30     V    23  --   5.43360475E+01  1.97823074E+01  1.27034857E+00  1.08122771E+01
  31   31   31     V    23  --   5.33971287E+01  2.11317944E+01 -3.57543645E+00  1.08225357E+01
  32   32   32     V    23  --   5.49322359E+01  1.98254927E+01  2.39257287E-02  1.08071711E+01
  33   33   33     V    23  --   5.51791617E+01  1.99275687E+01 -7.89134072E-01  1.08219106E+01
  34   34   34     V    23  --   5.33703973E+01  2.00311602E+01 -1.18619220E+00  1.08096872E+01
  35   35   35     V    23  --   5.49008636E+01  2.00614327E+01  2.72627847E-01  1.08112415E+01
  36   36   36     Rb   37  --   1.53776979E+02  3.57623055E+01 -1.04269383E+00  8.12812516E+00
  37   37   37     Ag   47  --   1.35199581E+02  4.45466548E+01 -3.66836967E+00  1.82250243E+01
  38   38   38     Ag   47  --   1.36755711E+02  4.63463507E+01 -1.64749454E+01  1.82480277E+01
  39   39   39     Ag   47  --   1.25275889E+02  4.57850134E+01 -1.48718584E+00  1.82181548E+01
  40   40   40     Au   79  --   1.51402983E+02  7.56847840E+01 -1.14638439E+00  1.84253907E+01
------------------------------------------------------------------------------------------------
  Sum                            4.14230524E+03  6.82360987E+02 -1.78612680E-12  3.60000001E+02
```

critic2 took 2.2 s, reading the grids included, with 16 threads (AMD EPYC).

Then they were found with those settings in the hybrid HSE06.

```
       N       E                     dE             d eps       ncg     rms          rms(c)
DAV:   1    -0.364750662044E+03   -0.36475E+03   -0.53652E+00  6435   0.292E+01    0.806E+00
DAV:   2    -0.364263061142E+03    0.48760E+00   -0.95800E-01  6840   0.120E+01    0.505E+00
DAV:   3    -0.364373792560E+03   -0.11073E+00   -0.34504E-01  7200   0.585E+00    0.468E+00
DAV:   4    -0.364326961531E+03    0.46831E-01   -0.87713E-02  6795   0.321E+00    0.338E+00
DAV:   5    -0.364336741016E+03   -0.97795E-02   -0.51653E-02  6120   0.145E+00    0.257E+00
DAV:   6    -0.364333831991E+03    0.29090E-02   -0.63888E-03  4470   0.118E+00    0.203E+00
DAV:   7    -0.364334012524E+03   -0.18053E-03   -0.14719E-03  3240   0.646E-01    0.159E+00
DAV:   8    -0.364333937988E+03    0.74536E-04   -0.13120E-03  2880   0.446E-01    0.126E+00
DAV:   9    -0.364333910894E+03    0.27095E-04   -0.13297E-03  2880   0.213E-01    0.975E-01
DAV:  10    -0.364333961304E+03   -0.50411E-04   -0.61552E-04  2685   0.305E-01    0.734E-01
DAV:  11    -0.364333985608E+03   -0.24304E-04   -0.43814E-04  2340   0.159E-01    0.560E-01
DAV:  12    -0.364334016702E+03   -0.31093E-04   -0.30260E-04  2295   0.215E-01    0.414E-01
DAV:  13    -0.364334043789E+03   -0.27087E-04   -0.24099E-04  2265   0.129E-01    0.310E-01
DAV:  14    -0.364334067729E+03   -0.23940E-04   -0.18114E-04  2160   0.167E-01
   1 F= -.36433407E+03 E0= -.36433407E+03  d E =-.118223E-15
```

```
* Integrated atomic properties
# Integrable properties 1 to 4
# Id   cp   ncp   Name  Z   mult     Volume            Pop             Lap          electrons
  1    1    1      O    8   --   1.04773167E+02  9.15035473E+00  6.93754730E+00  7.13465323E+00
  2    2    2      O    8   --   1.12222374E+02  9.10395613E+00 -2.31696491E+00  7.10487129E+00
  3    3    3      O    8   --   1.01738854E+02  9.17189222E+00 -3.85054361E+00  7.15322429E+00
  4    4    4      O    8   --   1.12300175E+02  9.14986123E+00  4.50207794E+00  7.16139092E+00
  5    5    5      O    8   --   1.18283176E+02  8.88504800E+00 -1.59852839E-01  6.91448918E+00
  6    6    6      O    8   --   1.18443377E+02  8.98127309E+00 -2.47641398E+00  6.93349603E+00
  7    7    7      O    8   --   9.44375740E+01  8.95555954E+00  4.08100009E-01  6.97490404E+00
  8    8    8      O    8   --   1.12742082E+02  8.93166992E+00 -1.96277220E+00  6.91644720E+00
  9    9    9      O    8   --   1.02818480E+02  9.00316053E+00  6.96365037E+00  6.99472211E+00
  10   10   10     O    8   --   1.02805109E+02  8.91201881E+00  3.31288871E-01  6.96411402E+00
  11   11   11     O    8   --   1.15067697E+02  8.89807018E+00 -2.36869616E+00  6.93152180E+00
  12   12   12     O    8   --   9.60736108E+01  9.16489934E+00  2.61766459E+00  6.99842253E+00
  13   13   13     O    8   --   1.13510389E+02  9.11140940E+00  2.66950345E+01  7.13609486E+00
  14   14   14     O    8   --   1.16300373E+02  9.19264637E+00  2.61414512E+00  7.15409384E+00
  15   15   15     O    8   --   1.15800807E+02  9.11761843E+00 -1.65209100E+00  7.15732042E+00
  16   16   16     O    8   --   1.17731323E+02  9.15853448E+00 -7.33743782E+00  7.13500767E+00
  17   17   17     O    8   --   9.26018533E+01  8.97041594E+00  6.47503285E-01  7.00758388E+00
  18   18   18     O    8   --   1.12907945E+02  8.89985706E+00  1.14654665E+00  6.93405116E+00
  19   19   19     O    8   --   1.08249726E+02  9.14007067E+00  8.02135415E-01  6.96074257E+00
  20   20   20     O    8   --   1.17913929E+02  8.94902594E+00 -1.18617557E+00  6.98395374E+00
  21   21   21     O    8   --   1.08784684E+02  8.89215360E+00 -8.58754525E+00  6.87480995E+00
  22   22   22     O    8   --   1.11731668E+02  9.14226981E+00  1.29107944E+01  6.96239857E+00
  23   23   23     O    8   --   1.06419055E+02  8.91875291E+00  5.30535097E+00  6.95621129E+00
  24   24   24     O    8   --   1.22892642E+02  8.91795931E+00  2.54075542E+00  6.93701670E+00
  25   25   25     K    19  --   1.25827170E+02  1.77481524E+01  7.67065833E+00  8.12379577E+00
  26   26   26     K    19  --   1.27404272E+02  1.75088590E+01  6.20074672E-01  8.11406924E+00
  27   27   27     K    19  --   1.23716325E+02  1.83402349E+01  4.54340727E+00  8.11828698E+00
  28   28   28     V    23  --   5.23220414E+01  2.37388886E+01 -3.06595895E+01  1.07289414E+01
  29   29   29     V    23  --   5.36362962E+01  1.97761066E+01  1.95412344E-01  1.07545520E+01
  30   30   30     V    23  --   5.38745901E+01  1.97195897E+01  1.08211811E+00  1.07500772E+01
  31   31   31     V    23  --   5.29873059E+01  2.10690727E+01 -3.29981094E+00  1.07612292E+01
  32   32   32     V    23  --   5.44471555E+01  1.97597777E+01 -1.33811033E-01  1.07432117E+01
  33   33   33     V    23  --   5.47164616E+01  1.98655261E+01 -8.27943659E-01  1.07605564E+01
  34   34   34     V    23  --   5.29512976E+01  1.99690506E+01 -1.25179312E+00  1.07477657E+01
  35   35   35     V    23  --   5.44682202E+01  1.99993452E+01  3.65978707E-01  1.07503982E+01
  36   36   36     Rb   37  --   1.53791920E+02  3.57593277E+01 -1.14191598E+00  8.12542920E+00
  37   37   37     Ag   47  --   1.34436764E+02  4.45570351E+01 -3.36597223E+00  1.82347088E+01
  38   38   38     Ag   47  --   1.35795210E+02  4.63493192E+01 -1.30677643E+01  1.82509748E+01
  39   39   39     Ag   47  --   1.24835028E+02  4.58057829E+01 -3.00195013E+00  1.82374475E+01
  40   40   40     Au   79  --   1.50545109E+02  7.56763835E+01 -2.51199986E-01  1.84170156E+01
------------------------------------------------------------------------------------------------
  Sum                            4.14230524E+03  6.82360930E+02 -3.85336207E-12  3.60000001E+02
```

The error bar is the root of the sum of the squares of the two changes in each element's mean. It covers the settings and the choice between these two functionals, and not the choice of how to divide space.

| Element | First run (e) | Lighter settings (e) | HSE06 (e) | ± |
| --- | --- | --- | --- | --- |
| Rb | +0.871 | +0.872 | +0.875 | 0.003 |
| K | +0.877 | +0.879 | +0.881 | 0.003 |
| V | +2.206 | +2.188 | +2.250 | 0.064 |
| Ag | +0.768 | +0.770 | +0.759 | 0.011 |
| Au | +0.573 | +0.575 | +0.583 | 0.009 |
| O | -1.001 | -0.996 | -1.016 | 0.021 |

Hirshfeld's rule divides space otherwise. It shares the density at each point among the atoms in proportion to their free, neutral densities, and usually gives smaller charges. Here it was applied to the smooth valence density of the first run.

```
* Integrated atomic properties
# Integrable properties 1 to 4
# Id   cp   ncp   Name  Z   mult     Volume            Pop             Lap          electrons
  1    1    1      O    8   --   5.95232852E+01  8.27230566E+00 -2.11749054E+00  6.29853549E+00
  2    2    2      O    8   --   6.44491306E+01  8.27605323E+00 -2.04618418E+00  6.29665271E+00
  3    3    3      O    8   --   5.90978749E+01  8.29682046E+00 -2.13503223E+00  6.30702242E+00
  4    4    4      O    8   --   6.24650716E+01  8.28668693E+00 -2.14261659E+00  6.31240102E+00
  5    5    5      O    8   --   7.23856926E+01  8.28396798E+00 -1.61113750E+00  6.29298106E+00
  6    6    6      O    8   --   7.24909431E+01  8.31058037E+00 -1.63823786E+00  6.30661973E+00
  7    7    7      O    8   --   6.20192649E+01  8.35714450E+00 -1.66395339E+00  6.31423839E+00
  8    8    8      O    8   --   7.04078975E+01  8.27189656E+00 -1.64332826E+00  6.28350862E+00
  9    9    9      O    8   --   6.23399493E+01  8.26591999E+00 -1.76743992E+00  6.28523048E+00
  10   10   10     O    8   --   6.51603352E+01  8.30939301E+00 -1.66156487E+00  6.31668855E+00
  11   11   11     O    8   --   7.12930151E+01  8.28708310E+00 -1.64908452E+00  6.30326518E+00
  12   12   12     O    8   --   6.25330484E+01  8.30550801E+00 -1.70776231E+00  6.32188349E+00
  13   13   13     O    8   --   6.34704143E+01  8.27497571E+00 -2.13077539E+00  6.29871730E+00
  14   14   14     O    8   --   6.35205375E+01  8.29382313E+00 -2.13676167E+00  6.31224229E+00
  15   15   15     O    8   --   6.35948861E+01  8.33614951E+00 -2.10579774E+00  6.31351719E+00
  16   16   16     O    8   --   6.47660910E+01  8.30212651E+00 -2.07852492E+00  6.31089731E+00
  17   17   17     O    8   --   6.04676083E+01  8.30927984E+00 -1.78580746E+00  6.30030708E+00
  18   18   18     O    8   --   6.82518111E+01  8.27009037E+00 -1.64451208E+00  6.29080471E+00
  19   19   19     O    8   --   6.77387848E+01  8.31303120E+00 -1.60586140E+00  6.31795349E+00
  20   20   20     O    8   --   6.89972161E+01  8.29136043E+00 -1.66920999E+00  6.31534436E+00
  21   21   21     O    8   --   6.91667205E+01  8.26105883E+00 -1.64791525E+00  6.25661588E+00
  22   22   22     O    8   --   6.86058033E+01  8.31000231E+00 -1.64080126E+00  6.31273857E+00
  23   23   23     O    8   --   6.49985530E+01  8.27581019E+00 -1.64599939E+00  6.29044484E+00
  24   24   24     O    8   --   7.44221662E+01  8.31950717E+00 -1.57746680E+00  6.31732929E+00
  25   25   25     K    19  --   1.71381132E+02  1.86448272E+01  1.98902267E+00  8.70599239E+00
  26   26   26     K    19  --   1.75432103E+02  1.83039735E+01  1.92119790E+00  8.68372744E+00
  27   27   27     K    19  --   1.69480814E+02  1.86695222E+01  1.96467954E+00  8.69888738E+00
  28   28   28     V    23  --   1.48720450E+02  2.19216546E+01  4.16786919E+00  1.24282041E+01
  29   29   29     V    23  --   1.53005145E+02  2.17732496E+01  4.07428036E+00  1.24361546E+01
  30   30   30     V    23  --   1.54014302E+02  2.54528050E+01  3.84948657E+00  1.24331125E+01
  31   31   31     V    23  --   1.45078292E+02  2.22773243E+01  4.07170104E+00  1.24584403E+01
  32   32   32     V    23  --   1.55247907E+02  2.20177889E+01  3.99782154E+00  1.24213278E+01
  33   33   33     V    23  --   1.57744446E+02  2.23675457E+01  3.94599188E+00  1.24270954E+01
  34   34   34     V    23  --   1.49094659E+02  2.19851103E+01  4.10633991E+00  1.24447610E+01
  35   35   35     V    23  --   1.64458710E+02  2.20615227E+01  4.01903442E+00  1.24371356E+01
  36   36   36     Rb   37  --   1.99218572E+02  3.54617779E+01  2.20495910E+00  8.71450143E+00
  37   37   37     Ag   47  --   1.57875418E+02  4.78126568E+01  9.28001342E-01  1.85917450E+01
  38   38   38     Ag   47  --   1.57858958E+02  4.50597583E+01  8.01093995E-01  1.85828945E+01
  39   39   39     Ag   47  --   1.45945469E+02  4.50019956E+01  9.57763167E-01  1.86113262E+01
  40   40   40     Au   79  --   1.55582759E+02  7.55055832E+01  4.54022923E-01  1.86487535E+01
------------------------------------------------------------------------------------------------
  Sum                            4.14230524E+03  6.83397671E+02 -7.55012719E-12  3.59999999E+02
```

critic2 took 34.1 s, reading the grids included, with 16 threads (AMD EPYC).

| Element | Valence | Mean N | Hirshfeld charge (e) | Bader charge (e) |
| --- | --- | --- | --- | --- |
| Rb | 9 | 8.714 | +0.286 | +0.871 |
| K | 9 | 8.696 | +0.304 | +0.877 |
| V | 13 | 12.436 | +0.564 | +2.206 |
| Ag | 19 | 18.595 | +0.405 | +0.768 |
| Au | 19 | 18.649 | +0.351 | +0.573 |
| O | 6 | 6.303 | -0.303 | -1.001 |

The nominal charges are oxidation states that were assumed with the composition, and not calculated, so they need not be this structure's. Against them the mean Bader charges are Rb +0.87 for +1 (87%), K +0.88 for +1 (88%), V +2.21 for +5 (44%), Ag +0.77 for +1 (77%), Au +0.57 for +1 (57%) and O -1.00 for -2 (50%).

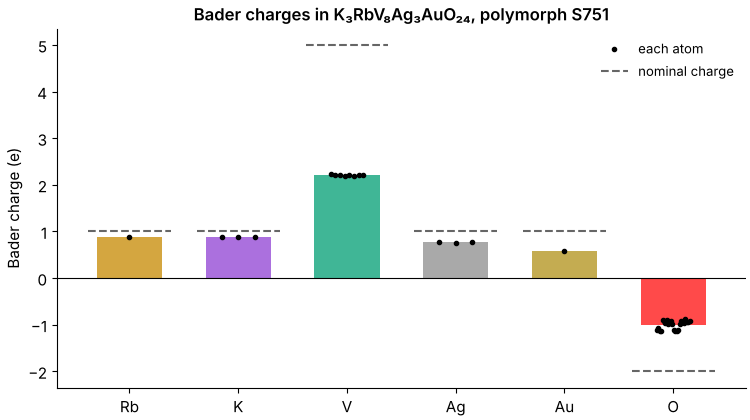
The Bader charge of each atom (dots) and each element's mean (bars), with the assumed nominal charges (dashed).

Neighbours are pairs with no third atom in the sphere that they span, and within 1.2 times either atom's nearest distance, with each distance scaled by the two covalent radii. A contact with under a fifth of the density of the densest one between the same elements is left out, as is one whose line dips twice. Along each pair's straight line the density of all electrons was interpolated, and its least value found. That lies close to the bond critical point of an unbent bond. It is low where closed shells touch, and higher where electrons are shared. Its place divides the distance into two radii.

| Pair | Distance (Å) | In the cell | Least density (e/Å³) | First radius (Å) | Second radius (Å) |
| --- | --- | --- | --- | --- | --- |
| V1–O21 | 1.615 | 1 | 1.796 | 0.84 | 0.78 |
| V7–O11 | 1.621 | 1 | 1.761 | 0.84 | 0.78 |
| V2–O6 | 1.623 | 1 | 1.753 | 0.84 | 0.78 |
| V4–O8 | 1.625 | 1 | 1.745 | 0.84 | 0.78 |
| V5–O5 | 1.627 | 1 | 1.737 | 0.85 | 0.78 |
| V8–O24 | 1.627 | 1 | 1.727 | 0.85 | 0.78 |
| V6–O18 | 1.631 | 1 | 1.696 | 0.85 | 0.78 |
| V3–O23 | 1.641 | 1 | 1.641 | 0.85 | 0.79 |
| V3–O19 | 1.644 | 1 | 1.631 | 0.85 | 0.79 |
| V6–O22 | 1.646 | 1 | 1.629 | 0.86 | 0.79 |
| V2–O10 | 1.649 | 1 | 1.620 | 0.84 | 0.81 |
| V8–O20 | 1.658 | 1 | 1.551 | 0.85 | 0.81 |
| V4–O12 | 1.662 | 1 | 1.556 | 0.85 | 0.81 |
| V7–O7 | 1.662 | 1 | 1.559 | 0.85 | 0.81 |
| V5–O9 | 1.690 | 1 | 1.382 | 0.86 | 0.83 |
| V1–O17 | 1.710 | 1 | 1.339 | 0.87 | 0.84 |
| V1–O2 | 1.769 | 1 | 1.124 | 0.90 | 0.87 |
| V5–O1 | 1.778 | 1 | 1.102 | 0.91 | 0.87 |
| V8–O16 | 1.784 | 1 | 1.065 | 0.91 | 0.87 |
| V7–O16 | 1.789 | 1 | 1.052 | 0.91 | 0.88 |
| V5–O14 | 1.790 | 1 | 1.066 | 0.91 | 0.88 |
| V1–O13 | 1.793 | 1 | 1.050 | 0.91 | 0.88 |
| V2–O2 | 1.794 | 1 | 1.036 | 0.91 | 0.88 |
| V4–O4 | 1.798 | 1 | 1.036 | 0.92 | 0.88 |
| V6–O13 | 1.798 | 1 | 1.034 | 0.92 | 0.88 |
| V3–O15 | 1.800 | 1 | 1.031 | 0.92 | 0.88 |
| V3–O4 | 1.810 | 1 | 0.999 | 0.91 | 0.91 |
| V4–O3 | 1.810 | 1 | 1.008 | 0.91 | 0.91 |
| V8–O15 | 1.813 | 1 | 0.993 | 0.91 | 0.91 |
| V7–O3 | 1.821 | 1 | 0.977 | 0.91 | 0.91 |
| V6–O14 | 1.827 | 1 | 0.957 | 0.91 | 0.91 |
| V2–O1 | 1.829 | 1 | 0.951 | 0.91 | 0.91 |
| Au–O9 | 2.004 | 1 | 0.823 | 1.06 | 0.94 |
| Au–O17 | 2.009 | 1 | 0.824 | 1.06 | 0.94 |
| Ag1–O20 | 2.136 | 1 | 0.520 | 1.13 | 1.00 |
| Ag1–O12 | 2.156 | 1 | 0.499 | 1.14 | 1.01 |
| Ag3–O7 | 2.188 | 1 | 0.472 | 1.16 | 1.03 |
| Ag3–O23 | 2.195 | 1 | 0.454 | 1.16 | 1.03 |
| Ag2–O22 | 2.263 | 1 | 0.394 | 1.20 | 1.06 |
| Ag2–O19 | 2.311 | 1 | 0.350 | 1.22 | 1.09 |
| Ag3–O18 | 2.320 | 1 | 0.341 | 1.23 | 1.09 |
| Ag3–O10 | 2.376 | 1 | 0.309 | 1.26 | 1.12 |
| Ag2–O3 | 2.492 | 1 | 0.238 | 1.30 | 1.20 |
| Ag2–O1 | 2.521 | 1 | 0.222 | 1.31 | 1.21 |
| Ag2–Au | 2.952 | 1 | 0.198 | 1.42 | 1.54 |
| Ag3–Au | 2.991 | 1 | 0.181 | 1.44 | 1.56 |
| Rb–O11 | 2.674 | 1 | 0.158 | 1.42 | 1.26 |
| Rb–O6 | 2.703 | 1 | 0.148 | 1.43 | 1.27 |
| Rb–O19 | 2.733 | 1 | 0.145 | 1.45 | 1.28 |
| Rb–O22 | 2.775 | 1 | 0.131 | 1.47 | 1.30 |
| Rb–O12 | 2.899 | 1 | 0.101 | 1.54 | 1.36 |
| Ag1–Ag3 | 3.149 | 1 | 0.104 | 1.57 | 1.57 |
| K3–O24 | 2.662 | 1 | 0.124 | 1.36 | 1.30 |
| K2–O12 | 2.663 | 1 | 0.129 | 1.36 | 1.30 |
| K1–O10 | 2.694 | 1 | 0.117 | 1.37 | 1.32 |
| K1–O20 | 2.711 | 1 | 0.117 | 1.38 | 1.33 |
| K3–O17 | 2.728 | 1 | 0.112 | 1.39 | 1.34 |
| K1–O7 | 2.762 | 1 | 0.101 | 1.41 | 1.35 |
| K1–O9 | 2.821 | 1 | 0.092 | 1.44 | 1.38 |
| K1–O4 | 2.845 | 1 | 0.086 | 1.45 | 1.39 |
| K1–O14 | 2.914 | 1 | 0.077 | 1.49 | 1.43 |
| K1–O13 | 2.977 | 1 | 0.063 | 1.52 | 1.46 |
| K1–O15 | 3.067 | 1 | 0.056 | 1.53 | 1.53 |
| Rb–Au | 3.493 | 1 | 0.062 | 1.68 | 1.82 |
| K1–Au | 3.429 | 1 | 0.054 | 1.58 | 1.85 |
| K1–Ag1 | 3.340 | 1 | 0.052 | 1.57 | 1.77 |
| Rb–Ag1 | 3.502 | 1 | 0.050 | 1.75 | 1.75 |
| K2–Rb | 3.644 | 1 | 0.022 | 1.75 | 1.89 |
| K3–Rb | 3.679 | 1 | 0.021 | 1.77 | 1.91 |

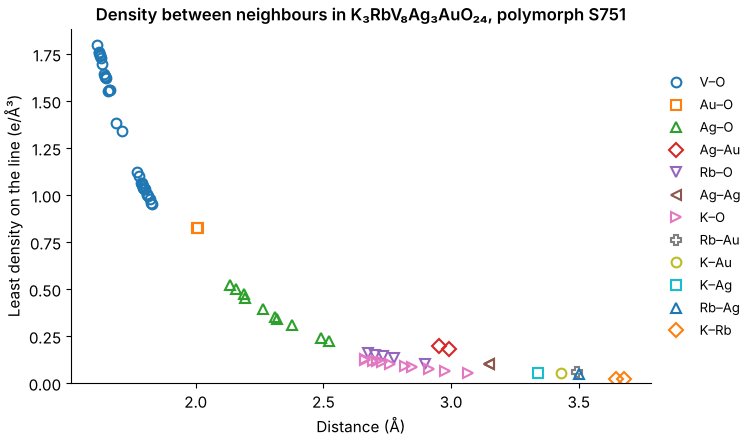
The least electron density on the straight line between each pair of neighbours, against their distance.

This is the density in e/Å³ along the densest contact of each pair of elements, against the share of the way from the first atom to the second.

| Share | V–O, 1.61 Å | Au–O, 2.01 Å | Ag–O, 2.14 Å | Ag–Au, 2.95 Å | Rb–O, 2.67 Å | Ag–Ag, 3.15 Å | K–O, 2.66 Å | Rb–Au, 3.49 Å | K–Au, 3.43 Å | K–Ag, 3.34 Å | Rb–Ag, 3.50 Å | K–Rb, 3.64 Å |
| --- | --- | --- | --- | --- | --- | --- | --- | --- | --- | --- | --- | --- |
| 0.15 | 25.3 | 80.4 | 25.3 | 14.2 | 13 | 12.6 | 4.96 | 4.15 | 3.69 | 3.82 | 4.11 | 3.38 |
| 0.20 | 13.1 | 24.3 | 15.5 | 6.72 | 3.9 | 5.32 | 3.5 | 2.04 | 2.02 | 2.18 | 2.02 | 1.67 |
| 0.25 | 9.98 | 12.2 | 9.37 | 2.72 | 2.26 | 2.01 | 2.18 | 1.06 | 0.894 | 0.996 | 1.05 | 0.679 |
| 0.30 | 6.89 | 6.52 | 4.87 | 1.14 | 1.4 | 0.809 | 1.18 | 0.501 | 0.368 | 0.42 | 0.494 | 0.259 |
| 0.35 | 4.45 | 3.44 | 2.42 | 0.533 | 0.81 | 0.363 | 0.604 | 0.228 | 0.153 | 0.177 | 0.223 | 0.0999 |
| 0.40 | 2.92 | 1.88 | 1.26 | 0.295 | 0.454 | 0.191 | 0.309 | 0.111 | 0.0749 | 0.0839 | 0.105 | 0.0425 |
| 0.45 | 2.12 | 1.16 | 0.735 | 0.21 | 0.26 | 0.122 | 0.174 | 0.0677 | 0.0541 | 0.0543 | 0.0594 | 0.0244 |
| 0.50 | 1.81 | 0.869 | 0.541 | 0.203 | 0.173 | 0.104 | 0.131 | 0.064 | 0.0623 | 0.0541 | 0.0495 | 0.0236 |
| 0.55 | 1.86 | 0.833 | 0.537 | 0.258 | 0.162 | 0.123 | 0.148 | 0.09 | 0.096 | 0.0755 | 0.0624 | 0.0368 |
| 0.60 | 2.18 | 0.987 | 0.683 | 0.401 | 0.219 | 0.192 | 0.225 | 0.156 | 0.169 | 0.129 | 0.104 | 0.0765 |
| 0.65 | 2.75 | 1.35 | 1.01 | 0.722 | 0.368 | 0.363 | 0.389 | 0.298 | 0.323 | 0.253 | 0.204 | 0.176 |
| 0.70 | 3.61 | 1.96 | 1.59 | 1.45 | 0.682 | 0.806 | 0.721 | 0.641 | 0.695 | 0.575 | 0.457 | 0.408 |
| 0.75 | 4.76 | 2.92 | 2.56 | 3.2 | 1.32 | 2 | 1.38 | 1.54 | 1.66 | 1.48 | 1.19 | 0.911 |
| 0.80 | 6.13 | 4.31 | 4.04 | 7.43 | 2.52 | 5.31 | 2.61 | 4.07 | 4.38 | 4.18 | 3.42 | 1.84 |
| 0.85 | 8.44 | 6.07 | 6 | 17.6 | 4.57 | 12.7 | 4.69 | 11.1 | 11.7 | 11.1 | 9.76 | 3.66 |

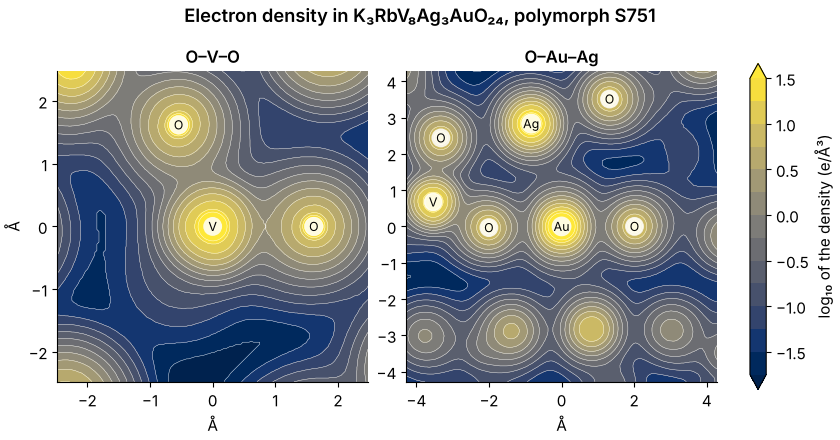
The density of all electrons in planes through O–V–O and O–Au–Ag, with contours a quarter of a decade apart. Atoms within 0.35 Å of a plane are labelled.

The electron localisation function, ELF, is near 1 where electrons pair, 0.5 in a uniform gas, and near 0 between closed shells. It was found from the smooth valence orbitals on a grid of 56×56×56 points, so it is only qualitative near a nucleus, and means nothing inside the cores. These are its values along the same lines.

| Share | V–O | Au–O | Ag–O | Ag–Au | Rb–O | Ag–Ag | K–O | Rb–Au | K–Au | K–Ag | Rb–Ag | K–Rb |
| --- | --- | --- | --- | --- | --- | --- | --- | --- | --- | --- | --- | --- |
| 0.25 | 0.70 | 0.60 | 0.62 | 0.53 | 0.89 | 0.49 | 0.87 | 0.88 | 0.84 | 0.85 | 0.88 | 0.82 |
| 0.30 | 0.69 | 0.54 | 0.57 | 0.40 | 0.89 | 0.36 | 0.85 | 0.80 | 0.68 | 0.71 | 0.81 | 0.63 |
| 0.35 | 0.60 | 0.42 | 0.45 | 0.26 | 0.84 | 0.24 | 0.73 | 0.55 | 0.27 | 0.34 | 0.58 | 0.26 |
| 0.40 | 0.46 | 0.30 | 0.29 | 0.16 | 0.66 | 0.14 | 0.40 | 0.15 | 0.05 | 0.06 | 0.19 | 0.03 |
| 0.45 | 0.35 | 0.20 | 0.15 | 0.11 | 0.30 | 0.08 | 0.10 | 0.02 | 0.02 | 0.02 | 0.03 | 0.01 |
| 0.50 | 0.35 | 0.18 | 0.10 | 0.13 | 0.07 | 0.06 | 0.04 | 0.05 | 0.04 | 0.02 | 0.02 | 0.03 |
| 0.55 | 0.47 | 0.29 | 0.19 | 0.23 | 0.05 | 0.08 | 0.09 | 0.11 | 0.14 | 0.06 | 0.04 | 0.11 |
| 0.60 | 0.65 | 0.52 | 0.43 | 0.32 | 0.20 | 0.14 | 0.37 | 0.21 | 0.23 | 0.11 | 0.10 | 0.30 |
| 0.65 | 0.76 | 0.74 | 0.72 | 0.39 | 0.54 | 0.23 | 0.66 | 0.30 | 0.30 | 0.18 | 0.18 | 0.59 |
| 0.70 | 0.77 | 0.82 | 0.83 | 0.46 | 0.79 | 0.35 | 0.81 | 0.38 | 0.38 | 0.29 | 0.27 | 0.80 |
| 0.75 | 0.73 | 0.81 | 0.84 | 0.54 | 0.85 | 0.49 | 0.86 | 0.48 | 0.49 | 0.44 | 0.41 | 0.88 |

| Pair | Mean ELF where the density is least |
| --- | --- |
| V–O | 0.31 |
| Au–O | 0.22 |
| Ag–O | 0.11 |
| Ag–Au | 0.11 |
| Rb–O | 0.04 |
| Ag–Ag | 0.06 |
| K–O | 0.03 |
| Rb–Au | 0.03 |
| K–Au | 0.03 |
| K–Ag | 0.02 |
| Rb–Ag | 0.02 |
| K–Rb | 0.01 |

Its maxima above 0.6 that lie over 0.45 Å from every nucleus mark bonding pairs, lone pairs, or the closed outer shell of an anion or a cation. One this close to a heavy atom can lie inside its core. In a void with almost no density the function is unreliable. Those over 0.5 Å beyond the nearest atom's covalent radius aren't listed. This is the highest beside each site.

| Nearest site | ELF | Fractional position | Distance (Å) | Next nearest | Its distance (Å) |
| --- | --- | --- | --- | --- | --- |
| V4 | 0.98 | 0.429 0.750 0.946 | 1.97 | O8 | 2.01 |
| V5 | 0.98 | 0.304 0.929 0.589 | 1.89 | O5 | 2.02 |
| O20 | 0.90 | 0.375 0.250 0.411 | 1.16 | V8 | 2.01 |
| Rb | 0.90 | 0.875 0.946 0.571 | 0.77 | O11 | 2.31 |
| Ag2 | 0.90 | 0.214 0.304 0.500 | 1.79 | O19 | 1.82 |
| Ag1 | 0.88 | 0.125 0.143 0.446 | 1.80 | O19 | 2.13 |
| O10 | 0.88 | 0.250 0.786 0.268 | 0.58 | V2 | 2.12 |
| K2 | 0.88 | 0.714 0.554 0.339 | 0.68 | O18 | 2.48 |
| K3 | 0.88 | 0.750 0.036 0.839 | 0.67 | O17 | 2.32 |
| K1 | 0.88 | 0.411 0.000 0.196 | 0.68 | O20 | 2.39 |
| O24 | 0.88 | 0.679 0.161 0.714 | 0.61 | K3 | 2.06 |
| O7 | 0.88 | 0.036 0.786 0.036 | 0.59 | V7 | 2.08 |
| O17 | 0.88 | 0.964 0.232 0.911 | 0.58 | V1 | 2.03 |
| O5 | 0.88 | 0.964 0.750 0.500 | 0.62 | V5 | 2.19 |
| O8 | 0.87 | 0.411 0.589 0.125 | 0.60 | V4 | 2.20 |
| O12 | 0.87 | 0.821 0.768 0.304 | 0.57 | V4 | 2.09 |
| O6 | 0.87 | 0.643 0.875 0.518 | 0.59 | Rb | 2.12 |
| O11 | 0.87 | 0.911 0.929 0.786 | 0.59 | V7 | 2.19 |
| O21 | 0.87 | 0.946 0.054 0.125 | 0.57 | V1 | 2.13 |
| O9 | 0.87 | 0.036 0.625 0.750 | 0.60 | V5 | 1.95 |
| O14 | 0.87 | 0.429 0.000 0.893 | 0.60 | V5 | 1.99 |
| O18 | 0.86 | 0.661 0.464 0.036 | 0.61 | Ag3 | 2.04 |
| O15 | 0.86 | 0.643 0.304 0.357 | 0.58 | V8 | 1.95 |
| O23 | 0.86 | 0.964 0.393 0.232 | 0.59 | V3 | 1.99 |
| O22 | 0.86 | 0.232 0.196 0.696 | 0.59 | V6 | 2.06 |
| O4 | 0.86 | 0.607 0.000 0.143 | 0.58 | V3 | 1.98 |
| O19 | 0.86 | 0.089 0.339 0.500 | 0.61 | Ag2 | 1.85 |
| O16 | 0.86 | 0.607 0.500 0.607 | 0.62 | V7 | 2.01 |
| O1 | 0.86 | 0.375 0.732 0.679 | 0.62 | V5 | 1.93 |
| O13 | 0.86 | 0.339 0.196 0.107 | 0.57 | V6 | 1.99 |
| O3 | 0.86 | 0.571 0.732 0.875 | 0.63 | V4 | 1.98 |
| O2 | 0.86 | 0.321 0.446 0.375 | 0.58 | V2 | 2.01 |
| V8 | 0.86 | 0.482 0.196 0.661 | 1.80 | O20 | 1.82 |
| V3 | 0.83 | 0.768 0.214 0.268 | 0.51 | O23 | 1.58 |
| V6 | 0.83 | 0.339 0.179 0.893 | 0.48 | O22 | 1.56 |
| V7 | 0.83 | 0.732 0.696 0.804 | 0.51 | O11 | 1.59 |
| V2 | 0.83 | 0.286 0.643 0.411 | 0.52 | O10 | 1.61 |
| V1 | 0.82 | 0.125 0.286 0.143 | 0.49 | O21 | 1.53 |
| Au | 0.65 | 0.054 0.518 0.875 | 0.52 | O9 | 1.72 |
| Ag3 | 0.63 | 0.929 0.482 0.089 | 0.53 | O23 | 1.88 |

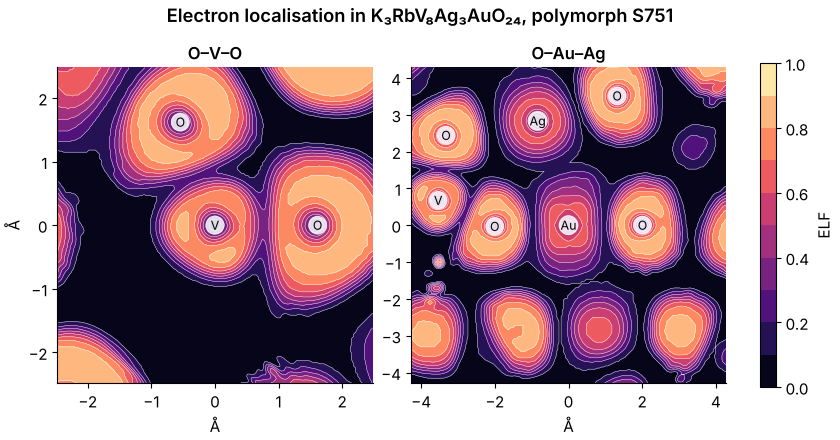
The electron localisation function of the valence electrons in planes through O–V–O and O–Au–Ag. Atoms within 0.35 Å of a plane are labelled, and values inside their cores mean nothing. Any specks or ragged edges where the density is low are numerical noise.

VASP averages an electron's electrostatic energy in the smooth density over a small sphere round each nucleus. Between atoms of one element, a lower energy tends to bind the core electrons more tightly. It isn't a core level, which also feels exchange and correlation, and the true shape of the atom's own shells inside its sphere. So calculated core levels can split by more or less. These are VASP's values in eV, with the atoms in order of atomic number.

```
 average (electrostatic) potential at core
       1-121.9443       2-121.6579       3-121.7142       4-121.6286       5-121.3988
       6-121.0252       7-121.1434       8-121.1101       9-121.8362      10-121.1117
      11-120.9641      12-121.2551      13-121.7282      14-121.8126      15-121.5400
      16-121.5096      17-121.6619      18-121.2485      19-121.1421      20-121.1135
      21-121.2270      22-121.2747      23-121.2086      24-120.9533      25 -82.2839
      26 -82.2978      27 -82.2502      28-105.0572      29-104.7970      30-104.8504
      31-104.8375      32-105.2358      33-104.9047      34-104.7489      35-104.7608
      36 -56.6501      37 -94.9266      38 -94.9580      39 -94.9559      40 -95.9415
```

| Site | Energy at the core (eV) | Below the element's mean (eV) | Madelung potential of the Bader charges (V) | Of the nominal charges (V) |
| --- | --- | --- | --- | --- |
| K1 | -82.284 | +0.01 | -8.06 | -11.04 |
| K2 | -82.298 | +0.02 | -8.19 | -11.38 |
| K3 | -82.250 | -0.03 | -8.22 | -11.41 |
| Rb | -56.650 | 0.00 | -8.15 | -14.13 |
| V1 | -105.057 | +0.16 | -24.86 | -52.94 |
| V2 | -104.797 | -0.10 | -24.53 | -52.40 |
| V3 | -104.850 | -0.05 | -24.60 | -51.39 |
| V4 | -104.838 | -0.06 | -24.28 | -51.77 |
| V5 | -105.236 | +0.34 | -24.22 | -50.78 |
| V6 | -104.905 | +0.01 | -24.21 | -51.17 |
| V7 | -104.749 | -0.15 | -24.82 | -52.55 |
| V8 | -104.761 | -0.14 | -24.74 | -51.81 |
| Ag1 | -94.927 | -0.02 | -9.53 | -18.03 |
| Ag2 | -94.958 | +0.01 | -8.25 | -12.40 |
| Ag3 | -94.956 | +0.01 | -9.43 | -17.25 |
| Au | -95.942 | 0.00 | -7.28 | -15.29 |
| O1 | -121.944 | +0.56 | +15.87 | +33.69 |
| O2 | -121.658 | +0.27 | +15.16 | +32.58 |
| O3 | -121.714 | +0.33 | +15.79 | +33.05 |
| O4 | -121.629 | +0.24 | +16.11 | +33.66 |
| O5 | -121.399 | +0.02 | +11.62 | +24.91 |
| O6 | -121.025 | -0.36 | +11.65 | +24.76 |
| O7 | -121.143 | -0.24 | +11.90 | +23.76 |
| O8 | -121.110 | -0.27 | +11.69 | +26.63 |
| O9 | -121.836 | +0.45 | +12.32 | +26.51 |
| O10 | -121.112 | -0.27 | +12.02 | +24.23 |
| O11 | -120.964 | -0.42 | +11.47 | +24.71 |
| O12 | -121.255 | -0.13 | +12.40 | +23.68 |
| O13 | -121.728 | +0.34 | +15.72 | +33.08 |
| O14 | -121.813 | +0.43 | +16.16 | +34.04 |
| O15 | -121.540 | +0.16 | +15.86 | +33.58 |
| O16 | -121.510 | +0.13 | +15.47 | +33.30 |
| O17 | -121.662 | +0.28 | +12.11 | +23.64 |
| O18 | -121.249 | -0.14 | +11.71 | +25.81 |
| O19 | -121.142 | -0.24 | +12.09 | +26.06 |
| O20 | -121.114 | -0.27 | +11.88 | +24.75 |
| O21 | -121.227 | -0.16 | +10.92 | +25.44 |
| O22 | -121.275 | -0.11 | +12.21 | +25.95 |
| O23 | -121.209 | -0.18 | +11.80 | +25.64 |
| O24 | -120.953 | -0.43 | +11.62 | +25.26 |

The Madelung potentials are Ewald sums over point charges at the other nuclei. A higher one binds electrons more tightly, but it leaves out the atom's own charge and the shapes of its neighbours, so it need not follow small shifts. Their energy, E = ½ Σ qV, is -10.08 eV per atom with the Bader charges and -44.03 with the nominal ones.

## Inelastic neutron scattering of polymorph S751

The phonons here are calculated in the learned interatomic potential that was used for the structure search.

A neutron that creates a phonon loses that phonon's energy, so the scattering at each momentum transfer Q maps the spectrum. For one mode of angular frequency ω and eigenvector e, the strength is |Σ b·exp(−Q·U·Q/2)·(Q·e)/√m|²·(n + 1)·ħ/(2ω). Σ runs over the primitive cell's N atoms, b is the natural element's coherent scattering length in pymatgen's table, U the atom's mean square displacement, m its mass and n the mode's occupation. The dynamical matrix is taken at Q with the atoms' positions in its phases, so e already holds the phase factor through which the atoms interfere. S(Q, E) is the sum of the strengths in an energy bin, averaged over the directions of Q, and divided by N and by the bin's width. Modes under 0.1 THz are left out.

### Polymorph S751

The phonons are the learned potential's, from a supercell of 2400 atoms. In each of 40 shells of Q, 0.25 1/Å thick, 100 vectors were drawn at random. The table gives S(Q, E) in thousandths of fm² per meV and atom, averaged over ranges of Q in 1/Å. Empty rows are skipped. Below the optical modes the scattering comes from few of the vectors, and is the least sure. Warming fills the low modes, but its thermal factor also weakens every one-phonon line, so the warm spectrum can lie under the cold one at high energies.

| Energy (meV) | 20 K, Q 0 to 2 | 20 K, Q 2 to 4 | 20 K, Q 4 to 6 | 20 K, Q 6 to 8 | 20 K, Q 8 to 10 | 300 K, Q 2 to 10 |
| --- | --- | --- | --- | --- | --- | --- |
| 0.0 to 2.6 | 2.6 | 51.9 | 123.4 | 188.0 | 263.0 | 406.5 |
| 2.6 to 5.2 | 5.6 | 79.5 | 185.3 | 318.5 | 426.6 | 398.0 |
| 5.2 to 7.8 | 3.6 | 55.4 | 134.8 | 223.5 | 306.8 | 208.8 |
| 7.8 to 10.4 | 3.5 | 49.9 | 122.6 | 201.7 | 272.8 | 149.5 |
| 10.4 to 13.0 | 3.2 | 37.3 | 89.8 | 151.6 | 201.0 | 91.9 |
| 13.0 to 15.6 | 2.4 | 25.1 | 61.9 | 106.4 | 140.7 | 58.4 |
| 15.6 to 18.2 | 2.3 | 22.4 | 54.3 | 94.9 | 126.2 | 47.3 |
| 18.2 to 20.8 | 1.7 | 15.3 | 36.1 | 59.3 | 82.3 | 27.5 |
| 20.8 to 23.4 | 1.5 | 11.6 | 27.6 | 46.5 | 60.9 | 18.3 |
| 23.4 to 26.0 | 2.0 | 17.7 | 41.5 | 68.3 | 90.8 | 24.1 |
| 26.0 to 28.6 | 2.9 | 20.9 | 50.8 | 85.3 | 111.9 | 28.0 |
| 28.6 to 31.2 | 2.4 | 16.3 | 40.0 | 65.4 | 84.9 | 21.2 |
| 31.2 to 33.8 | 1.3 | 7.6 | 18.8 | 31.7 | 39.7 | 10.2 |
| 33.8 to 36.4 | 0.8 | 4.4 | 10.9 | 19.2 | 23.2 | 6.0 |
| 36.4 to 39.0 | 1.3 | 6.0 | 14.4 | 25.5 | 33.8 | 7.8 |
| 39.0 to 41.6 | 2.9 | 12.9 | 31.1 | 53.2 | 71.7 | 15.1 |
| 41.6 to 44.2 | 2.4 | 10.1 | 24.8 | 41.1 | 55.6 | 10.5 |
| 44.2 to 46.8 | 1.3 | 5.9 | 14.2 | 22.7 | 32.1 | 6.4 |
| 46.8 to 49.3 | 1.2 | 5.4 | 13.8 | 21.8 | 30.8 | 6.9 |
| 49.3 to 51.9 | 0.5 | 1.9 | 5.0 | 8.9 | 12.6 | 3.3 |
| 54.5 to 57.1 | 0.4 | 1.7 | 4.5 | 7.3 | 10.9 | 2.5 |
| 57.1 to 59.7 | 0.0 | 0.2 | 0.5 | 0.7 | 1.2 | 0.2 |
| 59.7 to 62.3 | 0.4 | 2.1 | 5.4 | 9.0 | 12.6 | 2.4 |
| 62.3 to 64.9 | 0.5 | 2.7 | 6.5 | 11.0 | 16.0 | 3.2 |
| 64.9 to 67.5 | 0.3 | 1.6 | 4.1 | 6.8 | 10.0 | 2.2 |
| 67.5 to 70.1 | 0.1 | 0.8 | 1.9 | 3.3 | 4.7 | 1.1 |
| 77.9 to 80.5 | 0.0 | 0.1 | 0.3 | 0.3 | 0.3 | 0.1 |
| 80.5 to 83.1 | 0.0 | 1.0 | 2.4 | 4.9 | 6.2 | 1.5 |
| 83.1 to 85.7 | 0.0 | 0.6 | 1.6 | 2.5 | 3.8 | 0.9 |
| 85.7 to 88.3 | 0.0 | 0.4 | 1.3 | 2.3 | 3.2 | 0.7 |
| 88.3 to 90.9 | 0.0 | 0.4 | 1.1 | 1.9 | 3.1 | 0.6 |
| 90.9 to 93.5 | 0.0 | 0.4 | 1.4 | 2.0 | 2.6 | 0.7 |
| 93.5 to 96.1 | 0.1 | 0.7 | 1.7 | 3.3 | 4.4 | 1.0 |
| 96.1 to 98.7 | 0.0 | 0.5 | 1.3 | 2.5 | 3.0 | 0.7 |
| 98.7 to 101.3 | 0.1 | 1.2 | 3.2 | 5.2 | 7.8 | 1.7 |
| 101.3 to 103.9 | 0.1 | 1.0 | 2.8 | 4.9 | 6.9 | 1.5 |
| 103.9 to 106.5 | 0.1 | 1.1 | 2.6 | 4.9 | 6.0 | 1.4 |
| 106.5 to 109.1 | 0.1 | 0.5 | 1.3 | 2.3 | 3.1 | 0.7 |
| 109.1 to 111.7 | 0.2 | 1.0 | 2.3 | 3.8 | 5.8 | 1.3 |
| 111.7 to 114.3 | 0.3 | 1.9 | 4.9 | 8.0 | 12.3 | 2.6 |
| 114.3 to 116.9 | 0.3 | 1.7 | 4.2 | 7.3 | 10.0 | 2.0 |
| 116.9 to 119.5 | 0.7 | 3.2 | 8.1 | 13.6 | 20.4 | 3.7 |
| 119.5 to 122.1 | 0.6 | 3.0 | 7.9 | 13.2 | 19.1 | 3.3 |
| 122.1 to 124.7 | 0.3 | 1.5 | 4.0 | 6.7 | 9.5 | 1.7 |
| 124.7 to 127.3 | 0.1 | 0.6 | 1.5 | 2.6 | 3.8 | 0.7 |
| 127.3 to 129.9 | 0.0 | 0.0 | 0.0 | 0.0 | 0.0 | 0.0 |

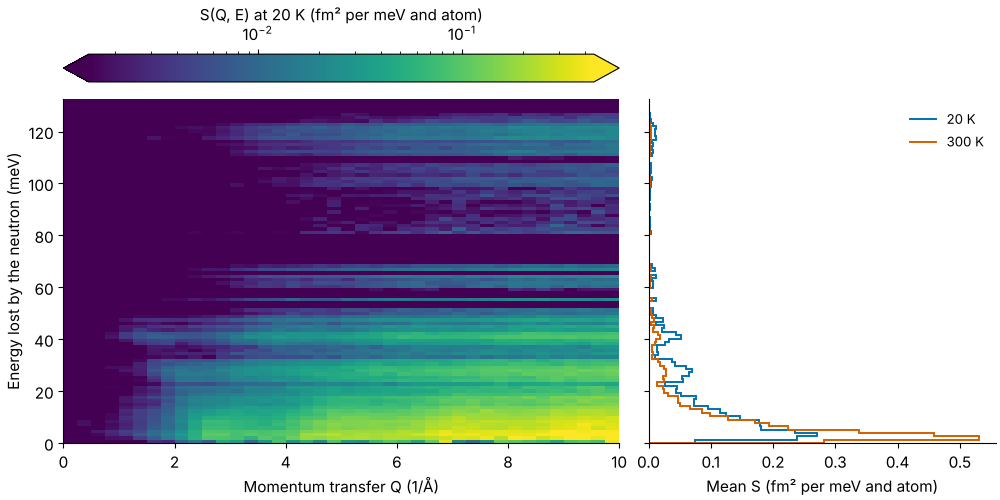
The coherent one-phonon scattering by a powder of S751 at 20 K (left, on a logarithmic scale), and its mean over Q from 2 to 10 1/Å at two temperatures (right). The speckle comes from sampling 100 vectors in each shell of Q.

These are the peaks of the mean spectrum at 20 K. A peak is a bin, 1.30 meV wide, that stands over three combined standard errors above the dip between it and any higher one. The search starts after the first bin that lies wholly above 0.1 THz, and at most the ten highest are listed.

| Energy (meV) | THz | S (fm² per meV and atom) | Standard error of S over ten batches of directions |
| --- | --- | --- | --- |
| 3.2 | 0.79 | 0.2705 | ±0.0029 |
| 17.5 | 4.24 | 0.0765 | ±0.0007 |
| 27.9 | 6.75 | 0.0691 | ±0.0009 |
| 34.4 | 8.32 | 0.0154 | ±0.0003 |
| 40.9 | 9.89 | 0.0521 | ±0.0004 |
| 44.8 | 10.83 | 0.0251 | ±0.0004 |
| 47.4 | 11.46 | 0.0234 | ±0.0003 |
| 55.2 | 13.35 | 0.0122 | ±0.0001 |
| 64.3 | 15.54 | 0.0121 | ±0.0003 |
| 117.5 | 28.42 | 0.0126 | ±0.0002 |

### Limits

As a test, six supercells were drawn from the harmonic phonons' own distribution of displacements, with zero-point motion. This is the rms force that the harmonic constants miss in them, as a share of the whole, at the first of 100, 300 and 600 K where it passes 40%. The test's supercell is smaller than the phonons', and has harmonic constants of its own. A large share need not shift an element's mean frequency much.

| T (K) | All atoms of S751 | O | K | V | Rb | Ag | Au |
| --- | --- | --- | --- | --- | --- | --- | --- |
| 300 | 40% | 45% | 61% | 33% | 53% | 53% | 37% |

The bars cover the sampling alone. Incoherent scattering, absorption, scattering by several phonons and the modes' widths are left out, as is which Q and E an instrument can reach. With the force constants interpolated between the supercell's own wave vectors, S751 has imaginary modes down to 0.53i THz, which are left out of any sum that meets them. At q = (3/10, −1/5, −3/10) in the conventional cell's reciprocal axes, interpolation gives 0.53i THz, and a supercell that holds that wave vector gives 0.35 THz. So that mode is an artefact of the interpolation. False softness tends to overstate the atoms' thermal motion, and makes other values that hang on the lowest modes less sure. In S751 40% of the rms force at 300 K isn't harmonic, so its values at that temperature and above are rough. No separate long-range electric term is added to the phonons, so the splitting of longitudinal from transverse optical modes is missing at Γ and rough near it.

Relaxed in the learned potential, S751 has the same structure as S731, with no atom over 0.01 Å from its counterpart. So these values are that one structure's, and can't tell those polymorphs apart.

## Powder patterns and thermal motion of polymorph S751

DFT here is VASP in r²SCAN+rVV10.

The phonons here are calculated in the learned interatomic potential that was used for the structure search.

A powder pattern is how a laboratory would recognise the phase. The lines' places follow from the cell by Bragg's law, λ = 2d sin θ, and their strengths from the structure factor F = Σ f·exp(−2π² g·U·g)·exp(2πi g·r), summed over the atoms. Here g is the reciprocal vector of length 1/d, r an atom's place, U its tensor of mean square displacements, and f its scattering strength. For X-rays f starts at the atomic number and falls with sin θ/λ, and for neutrons it's a fixed length, which doesn't grow with the atomic number. Both come from standard tables for neutral, natural atoms. The wavelength is set to λ = 1.5406 Å (copper Kα₁) throughout.

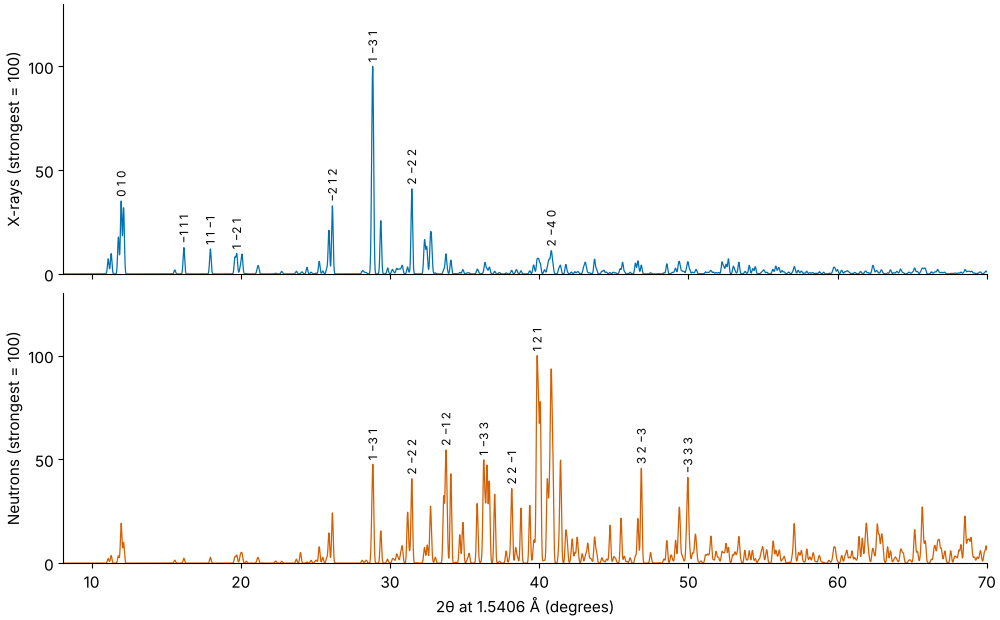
The calculated powder pattern of S751, for X-rays (top) and neutrons (bottom). Lines are given a full width of 0.12°, and some strong peaks are labelled, in the conventional cell of S751, by the reflection that adds the most at their top.

### Polymorph S751

DFT's static cell, in P1, has a = 9.174, b = 9.320 and c = 9.360 Å, with α = 108.3°, β = 104.3° and γ = 115.5°. No thermal expansion could be calculated for it, so that cell is used, and a warm sample's lines would shift.

#### Thermal motion

An atom of mass m has U = Σ E·e·e*/(m·ω²), averaged over the mesh's wave vectors and summed over the branches, where E is a mode's energy with its zero-point part and e the atom's part of its eigenvector. These come from the learned potential's harmonic phonons, on a mesh of 8×8×8. A finite mesh misses a little of the longest waves' motion. At 300 K the distinct sites have the following, in Å², with B = 8π²U for the mean.

| Element and Wyckoff letter | x | y | z | Least U | Middle | Greatest | Mean U | B |
| --- | --- | --- | --- | --- | --- | --- | --- | --- |
| O a | 0.7071 | 0.3147 | 0.6075 | 0.0126 | 0.0259 | 0.0529 | 0.0305 | 2.41 |
| O a | 0.9771 | 0.2952 | 0.8349 | 0.0153 | 0.0253 | 0.0401 | 0.0269 | 2.13 |
| O a | 0.7190 | 0.6277 | 0.9116 | 0.0137 | 0.0198 | 0.0360 | 0.0231 | 1.83 |
| O a | 0.4940 | 0.6712 | 0.6703 | 0.0165 | 0.0271 | 0.0567 | 0.0334 | 2.64 |
| O a | 0.5011 | 0.0450 | 0.2660 | 0.0195 | 0.0388 | 0.0504 | 0.0362 | 2.86 |
| O a | 0.0735 | 0.5669 | 0.7489 | 0.0191 | 0.0601 | 0.1017 | 0.0603 | 4.76 |
| O a | 0.9517 | 0.9575 | 0.2233 | 0.0205 | 0.0237 | 0.0347 | 0.0263 | 2.08 |
| O a | 0.3501 | 0.4605 | 0.8160 | 0.0144 | 0.0343 | 0.0873 | 0.0453 | 3.58 |
| O a | 0.3290 | 0.1160 | 0.4530 | 0.0152 | 0.0286 | 0.0752 | 0.0397 | 3.13 |
| O a | 0.9437 | 0.2363 | 0.5040 | 0.0195 | 0.0337 | 0.0420 | 0.0317 | 2.51 |
| O a | 0.0851 | 0.8698 | 0.0112 | 0.0148 | 0.0479 | 0.0664 | 0.0430 | 3.40 |
| O a | 0.5499 | 0.8179 | 0.0089 | 0.0146 | 0.0173 | 0.0340 | 0.0219 | 1.73 |
| O a | 0.2412 | 0.3081 | 0.0860 | 0.0142 | 0.0285 | 0.0399 | 0.0275 | 2.17 |
| O a | 0.5230 | 0.3746 | 0.3638 | 0.0147 | 0.0254 | 0.0269 | 0.0224 | 1.76 |
| O a | 0.2940 | 0.6894 | 0.4036 | 0.0155 | 0.0302 | 0.0661 | 0.0373 | 2.94 |
| O a | 0.0037 | 0.6620 | 0.1682 | 0.0135 | 0.0456 | 0.0607 | 0.0399 | 3.15 |
| O a | 0.0786 | 0.0373 | 0.7433 | 0.0162 | 0.0223 | 0.0340 | 0.0242 | 1.91 |
| O a | 0.5838 | 0.6160 | 0.2246 | 0.0155 | 0.0464 | 0.0638 | 0.0419 | 3.31 |
| O a | 0.5285 | 0.0097 | 0.7177 | 0.0256 | 0.0273 | 0.0491 | 0.0340 | 2.69 |
| O a | 0.9479 | 0.3805 | 0.2457 | 0.0149 | 0.0338 | 0.0605 | 0.0364 | 2.87 |
| O a | 0.8798 | 0.0178 | 0.9149 | 0.0168 | 0.0350 | 0.0418 | 0.0312 | 2.46 |
| O a | 0.5402 | 0.3004 | 0.0489 | 0.0187 | 0.0303 | 0.0429 | 0.0307 | 2.42 |
| O a | 0.6768 | 0.8863 | 0.5417 | 0.0156 | 0.0369 | 0.1116 | 0.0547 | 4.32 |
| O a | 0.0091 | 0.6866 | 0.4793 | 0.0200 | 0.0411 | 0.1705 | 0.0772 | 6.09 |
| K a | 0.1997 | 0.3280 | 0.3960 | 0.0164 | 0.0214 | 0.0544 | 0.0308 | 2.43 |
| K a | 0.2918 | 0.6576 | 0.0936 | 0.0174 | 0.0276 | 0.0408 | 0.0286 | 2.26 |
| K a | 0.8237 | 0.6917 | 0.6571 | 0.0175 | 0.0231 | 0.0339 | 0.0248 | 1.96 |
| V a | 0.0394 | 0.1582 | 0.8908 | 0.0136 | 0.0151 | 0.0202 | 0.0163 | 1.29 |
| V a | 0.9304 | 0.3508 | 0.6693 | 0.0134 | 0.0180 | 0.0262 | 0.0192 | 1.51 |
| V a | 0.5067 | 0.8266 | 0.5892 | 0.0150 | 0.0162 | 0.0311 | 0.0208 | 1.64 |
| V a | 0.5268 | 0.6465 | 0.8565 | 0.0122 | 0.0137 | 0.0249 | 0.0169 | 1.34 |
| V a | 0.5106 | 0.2016 | 0.4155 | 0.0126 | 0.0160 | 0.0225 | 0.0171 | 1.35 |
| V a | 0.4795 | 0.4025 | 0.1762 | 0.0133 | 0.0155 | 0.0218 | 0.0169 | 1.33 |
| V a | 0.9453 | 0.7886 | 0.0850 | 0.0122 | 0.0159 | 0.0257 | 0.0179 | 1.42 |
| V a | 0.0561 | 0.6040 | 0.3297 | 0.0140 | 0.0192 | 0.0284 | 0.0206 | 1.62 |
| Rb a | 0.3166 | 0.9248 | 0.8768 | 0.0140 | 0.0194 | 0.0556 | 0.0296 | 2.34 |
| Ag a | 0.7546 | 0.1035 | 0.1659 | 0.0141 | 0.0417 | 0.0692 | 0.0417 | 3.29 |
| Ag a | 0.5963 | 0.3022 | 0.8271 | 0.0171 | 0.0236 | 0.0899 | 0.0435 | 3.44 |
| Ag a | 0.8177 | 0.9198 | 0.3845 | 0.0148 | 0.0271 | 0.0830 | 0.0416 | 3.29 |
| Au a | 0.2060 | 0.0814 | 0.6003 | 0.0154 | 0.0185 | 0.0241 | 0.0193 | 1.53 |

| T (K) | Mean U of O | Mean U of K | Mean U of V | Mean U of Rb | Mean U of Ag | Mean U of Au |
| --- | --- | --- | --- | --- | --- | --- |
| 0 | 0.0057 | 0.0044 | 0.0022 | 0.0029 | 0.0033 | 0.0016 |
| 100 | 0.0137 | 0.0102 | 0.0066 | 0.0103 | 0.0144 | 0.0066 |
| 200 | 0.0249 | 0.0190 | 0.0123 | 0.0199 | 0.0283 | 0.0129 |
| 300 | 0.0365 | 0.0281 | 0.0182 | 0.0296 | 0.0423 | 0.0193 |
| 400 | 0.0482 | 0.0372 | 0.0241 | 0.0394 | 0.0563 | 0.0257 |
| 600 | 0.0718 | 0.0556 | 0.0360 | 0.0591 | 0.0844 | 0.0385 |
| 900 | 0.1074 | 0.0832 | 0.0539 | 0.0885 | 0.1265 | 0.0578 |

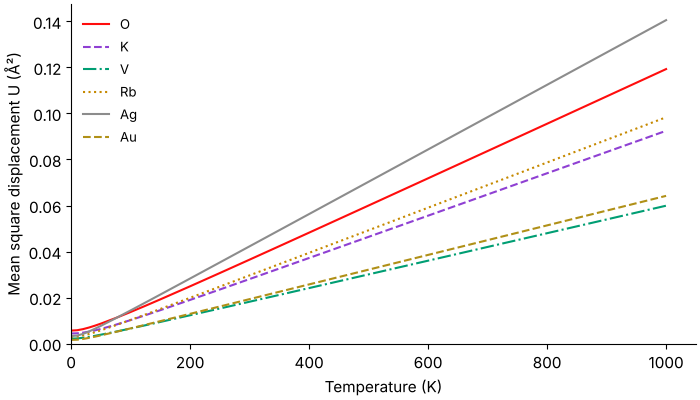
The harmonic mean square displacement along one direction in S751, averaged over directions and over each element's atoms. What remains at 0 K is zero-point motion.

#### The strongest X-ray line, worked through

For 1 −3 1, d = 3.0896 Å, so 2θ = 28.87° and sin θ/λ = 0.1618 per Å. Each element's sum is over its atoms in the calculated cell of 40, and holds their phases and thermal factors.

| Element | f (electrons) | Sum, real part | Imaginary part |
| --- | --- | --- | --- |
| O | 6.27 | −1.415 | −1.716 |
| K | 14.89 | −2.321 | 0.402 |
| V | 18.25 | −6.144 | −0.393 |
| Rb | 31.13 | −0.842 | 0.470 |
| Ag | 40.45 | −2.489 | −0.392 |
| Au | 70.42 | −0.890 | −0.365 |

Adding f times each sum gives |F| = 347.3 electrons. The line's strength is |F|² times the number of equivalent reflections, 2, times the Lorentz and polarisation factor (1 + cos²2θ)/(sin²θ·cos θ) = 29.3. Neutrons have the same form without the factor 1 + cos²2θ.

#### Lines

From 2θ = 3.1° to 70°, 436 distinct reflections reach 1% of the strongest for X-rays or for neutrons. These are the 150 strongest. Reflections that overlap are listed apart.

| h k l | d (Å) | 2θ (°) | Equivalents | X-ray F (electrons) | X-ray strength (strongest = 100) | Neutron F (fm) | Neutron strength (strongest = 100) |
| --- | --- | --- | --- | --- | --- | --- | --- |
| 0 0 1 | 7.9533 | 11.12 | 2 | 49.3 | 14.4 | 4.6 | 3.4 |
| 1 −1 0 | 7.8137 | 11.32 | 2 | 58.3 | 19.5 | 6.1 | 5.6 |
| 0 1 −1 | 7.4943 | 11.80 | 2 | 81.9 | 35.3 | 6.2 | 5.4 |
| 0 1 0 | 7.3784 | 11.99 | 2 | 116.6 | 69.4 | 14.6 | 29.1 |
| 1 0 −1 | 7.2796 | 12.15 | 2 | 112.7 | 63.0 | 10.7 | 15.1 |
| −1 1 1 | 5.4712 | 16.19 | 2 | 95.6 | 25.3 | 6.9 | 3.6 |
| 1 1 −1 | 4.9343 | 17.96 | 2 | 103.4 | 23.9 | 8.4 | 4.3 |
| 0 1 −2 | 4.5240 | 19.61 | 2 | 88.7 | 14.7 | 9.4 | 4.5 |
| 1 −2 1 | 4.4948 | 19.74 | 2 | 99.1 | 18.1 | 10.5 | 5.6 |
| 1 −2 0 | 4.4160 | 20.09 | 2 | 92.4 | 15.1 | 9.9 | 4.8 |
| 2 0 0 | 3.7047 | 24.00 | 2 | 19.3 | 0.5 | 15.0 | 7.8 |
| 2 0 −2 | 3.6398 | 24.44 | 2 | 73.3 | 6.3 | 5.0 | 0.8 |
| 2 −1 1 | 3.5232 | 25.26 | 2 | 104.6 | 12.1 | 19.6 | 12.1 |
| −1 2 1 | 3.4364 | 25.91 | 2 | 200.1 | 41.8 | 27.2 | 22.2 |
| −2 1 2 | 3.4063 | 26.14 | 2 | 252.3 | 65.2 | 35.4 | 37.1 |
| 1 1 1 | 3.0990 | 28.78 | 2 | 289.1 | 69.8 | 29.4 | 21.3 |
| 1 1 −3 | 3.0936 | 28.84 | 2 | 312.0 | 80.9 | 31.4 | 24.1 |
| 1 −3 1 | 3.0896 | 28.87 | 2 | 347.3 | 100.0 | 43.1 | 45.3 |
| −3 1 1 | 3.0371 | 29.38 | 2 | 252.6 | 51.0 | 31.7 | 23.8 |
| 3 −2 0 | 2.9338 | 30.44 | 2 | 81.8 | 5.0 | 16.9 | 6.3 |
| 1 −3 2 | 2.9083 | 30.72 | 2 | 68.5 | 3.4 | 17.1 | 6.4 |
| 2 0 1 | 2.8992 | 30.82 | 2 | 96.7 | 6.7 | 21.9 | 10.3 |
| 3 −1 0 | 2.8666 | 31.18 | 2 | 95.1 | 6.4 | 37.6 | 30.0 |
| 0 2 1 | 2.8626 | 31.22 | 2 | 23.9 | 0.4 | 22.0 | 10.2 |
| 1 −3 0 | 2.8523 | 31.34 | 2 | 41.7 | 1.2 | 17.4 | 6.3 |
| 2 −2 2 | 2.8413 | 31.46 | 2 | 338.6 | 79.1 | 53.1 | 58.6 |
| 0 3 −2 | 2.7701 | 32.29 | 2 | 145.7 | 13.8 | 19.0 | 7.1 |
| 1 2 −3 | 2.7662 | 32.34 | 2 | 183.2 | 21.8 | 16.8 | 5.6 |
| 2 1 0 | 2.7562 | 32.46 | 2 | 186.7 | 22.5 | 10.9 | 2.3 |
| 0 3 −1 | 2.7523 | 32.51 | 2 | 14.3 | 0.1 | 21.8 | 9.3 |
| −2 2 2 | 2.7356 | 32.71 | 2 | 213.6 | 28.9 | 43.4 | 36.3 |
| 3 0 −1 | 2.7289 | 32.79 | 2 | 197.3 | 24.6 | 19.3 | 7.2 |
| 1 −2 3 | 2.6652 | 33.60 | 2 | 80.4 | 3.9 | 51.0 | 47.9 |
| 2 −1 2 | 2.6545 | 33.74 | 2 | 167.3 | 16.6 | 61.0 | 67.9 |
| 2 −3 2 | 2.6485 | 33.82 | 2 | 81.3 | 3.9 | 44.0 | 35.1 |
| 3 −2 1 | 2.6288 | 34.08 | 2 | 151.3 | 13.3 | 60.7 | 65.9 |
| −1 2 2 | 2.5846 | 34.68 | 2 | 51.5 | 1.5 | 34.7 | 20.9 |
| −2 1 3 | 2.5709 | 34.87 | 2 | 66.1 | 2.4 | 30.6 | 16.1 |
| −2 3 1 | 2.5686 | 34.90 | 2 | 58.9 | 1.9 | 30.1 | 15.5 |
| 1 −1 3 | 2.5400 | 35.31 | 2 | 42.6 | 1.0 | 20.5 | 7.1 |
| 3 −3 1 | 2.5034 | 35.84 | 2 | 86.5 | 3.9 | 51.3 | 42.9 |
| 1 −3 3 | 2.4746 | 36.27 | 2 | 35.4 | 0.6 | 64.9 | 67.3 |
| 3 0 0 | 2.4698 | 36.35 | 2 | 108.1 | 5.9 | 29.7 | 14.0 |
| 2 2 −2 | 2.4672 | 36.39 | 2 | 107.3 | 5.8 | 40.7 | 26.3 |
| 0 3 0 | 2.4595 | 36.50 | 2 | 97.7 | 4.8 | 66.4 | 69.5 |
| 3 −1 1 | 2.4501 | 36.65 | 2 | 92.4 | 4.2 | 54.8 | 47.0 |
| −3 3 1 | 2.4479 | 36.68 | 2 | 73.5 | 2.7 | 30.8 | 14.8 |
| 3 0 −3 | 2.4265 | 37.02 | 2 | 72.8 | 2.6 | 57.5 | 50.8 |
| −3 1 3 | 2.3789 | 37.79 | 2 | 47.4 | 1.0 | 24.6 | 8.9 |
| 2 2 −1 | 2.3576 | 38.14 | 2 | 76.0 | 2.6 | 45.4 | 30.0 |
| 2 2 −3 | 2.3552 | 38.18 | 2 | 49.0 | 1.1 | 45.0 | 29.4 |
| 3 1 −2 | 2.3409 | 38.42 | 2 | 58.8 | 1.5 | 27.8 | 11.1 |
| 2 −4 1 | 2.3203 | 38.78 | 2 | 83.9 | 3.1 | 53.6 | 40.6 |
| −4 2 1 | 2.2868 | 39.37 | 2 | 84.6 | 3.0 | 55.6 | 42.6 |
| 2 1 1 | 2.2696 | 39.68 | 2 | 70.7 | 2.1 | 29.7 | 11.9 |
| 0 2 −4 | 2.2620 | 39.82 | 2 | 12.2 | 0.1 | 34.3 | 15.8 |
| 1 3 −1 | 2.2606 | 39.85 | 2 | 49.7 | 1.0 | 44.9 | 27.1 |
| 1 2 1 | 2.2599 | 39.86 | 2 | 168.4 | 11.6 | 86.2 | 100.0 |
| 2 0 2 | 2.2547 | 39.95 | 2 | 71.5 | 2.1 | 51.5 | 35.5 |
| 1 −4 1 | 2.2544 | 39.96 | 2 | 127.3 | 6.6 | 66.1 | 58.6 |
| 2 1 −4 | 2.2481 | 40.08 | 2 | 143.7 | 8.4 | 84.4 | 94.9 |
| 2 −4 2 | 2.2474 | 40.09 | 2 | 44.8 | 0.8 | 36.4 | 17.7 |
| 0 2 2 | 2.2239 | 40.53 | 2 | 99.4 | 3.9 | 61.6 | 49.5 |
| 2 −3 3 | 2.2206 | 40.59 | 2 | 90.8 | 3.3 | 39.6 | 20.4 |
| −4 1 2 | 2.2154 | 40.69 | 2 | 122.8 | 5.9 | 54.1 | 37.9 |
| 2 0 −4 | 2.2109 | 40.78 | 2 | 158.3 | 9.8 | 79.1 | 80.8 |
| 3 −2 2 | 2.2095 | 40.81 | 2 | 103.7 | 4.2 | 31.7 | 13.0 |
| 2 −4 0 | 2.2080 | 40.84 | 2 | 158.9 | 9.8 | 68.0 | 59.5 |
| 0 1 −4 | 2.2042 | 40.91 | 2 | 78.0 | 2.4 | 45.8 | 26.9 |
| 1 0 3 | 2.2035 | 40.92 | 2 | 116.7 | 5.3 | 55.0 | 38.8 |
| 0 1 3 | 2.1834 | 41.32 | 2 | 108.8 | 4.5 | 27.5 | 9.6 |
| 1 0 −4 | 2.1794 | 41.40 | 2 | 61.3 | 1.4 | 24.4 | 7.5 |
| −4 2 2 | 2.1782 | 41.42 | 2 | 114.2 | 4.9 | 59.9 | 45.1 |
| 3 −4 1 | 2.1762 | 41.46 | 2 | 76.3 | 2.2 | 48.3 | 29.2 |
| 4 −3 0 | 2.1602 | 41.78 | 2 | 153.7 | 8.7 | 41.3 | 21.1 |
| −2 2 3 | 2.1561 | 41.86 | 2 | 51.9 | 1.0 | 24.9 | 7.6 |
| 3 −4 0 | 2.1548 | 41.89 | 2 | 45.5 | 0.8 | 23.5 | 6.8 |
| −4 3 1 | 2.1388 | 42.22 | 2 | 14.7 | 0.1 | 37.0 | 16.6 |
| −3 2 3 | 2.1305 | 42.39 | 2 | 77.5 | 2.2 | 25.3 | 7.7 |
| 0 3 −4 | 2.1234 | 42.54 | 2 | 61.3 | 1.3 | 38.0 | 17.3 |
| 3 0 1 | 2.1072 | 42.88 | 2 | 34.6 | 0.4 | 24.1 | 6.9 |
| 2 2 0 | 2.0982 | 43.08 | 2 | 160.3 | 8.9 | 16.5 | 3.2 |
| 4 −1 0 | 2.0897 | 43.26 | 2 | 52.0 | 0.9 | 34.8 | 14.1 |
| 4 0 −2 | 2.0697 | 43.70 | 2 | 180.5 | 10.9 | 34.4 | 13.5 |
| 1 −2 4 | 2.0679 | 43.74 | 2 | 108.5 | 3.9 | 24.4 | 6.8 |
| 2 −1 3 | 2.0633 | 43.84 | 2 | 105.5 | 3.7 | 26.0 | 7.7 |
| 0 4 −1 | 2.0235 | 44.75 | 2 | 36.1 | 0.4 | 46.2 | 23.4 |
| 4 0 −3 | 1.9925 | 45.49 | 2 | 45.7 | 0.6 | 55.5 | 32.8 |
| 0 0 4 | 1.9883 | 45.59 | 2 | 189.8 | 11.0 | 5.8 | 0.4 |
| 4 −4 0 | 1.9534 | 46.45 | 2 | 181.2 | 9.6 | 20.8 | 4.5 |
| 2 3 −2 | 1.9470 | 46.61 | 2 | 191.2 | 10.6 | 54.5 | 30.4 |
| 3 2 −3 | 1.9378 | 46.85 | 2 | 171.5 | 8.4 | 82.6 | 69.2 |
| 4 −4 1 | 1.9139 | 47.47 | 2 | 65.7 | 1.2 | 28.0 | 7.8 |
| 0 4 −4 | 1.8736 | 48.55 | 2 | 191.7 | 9.7 | 41.7 | 16.6 |
| 4 0 0 | 1.8524 | 49.15 | 2 | 126.0 | 4.1 | 40.9 | 15.6 |
| 1 1 3 | 1.8454 | 49.34 | 2 | 82.1 | 1.7 | 28.9 | 7.8 |
| 0 4 0 | 1.8446 | 49.37 | 2 | 135.4 | 4.7 | 26.5 | 6.5 |
| 1 1 −5 | 1.8431 | 49.41 | 2 | 74.0 | 1.4 | 38.3 | 13.6 |
| 2 3 −4 | 1.8422 | 49.43 | 2 | 104.5 | 2.8 | 38.3 | 13.6 |
| 3 −5 1 | 1.8273 | 49.86 | 2 | 94.6 | 2.2 | 35.1 | 11.2 |
| 4 1 −2 | 1.8261 | 49.90 | 2 | 94.8 | 2.2 | 28.3 | 7.3 |
| −3 3 3 | 1.8237 | 49.97 | 2 | 197.0 | 9.6 | 78.9 | 56.6 |
| 4 1 −3 | 1.8198 | 50.08 | 2 | 107.3 | 2.8 | 26.4 | 6.3 |
| −5 2 2 | 1.8137 | 50.26 | 2 | 81.1 | 1.6 | 26.4 | 6.3 |
| 1 −5 2 | 1.8071 | 50.46 | 2 | 46.0 | 0.5 | 34.0 | 10.3 |
| 2 2 −5 | 1.8045 | 50.54 | 2 | 86.6 | 1.8 | 29.1 | 7.6 |
| −3 2 4 | 1.7726 | 51.52 | 2 | 63.5 | 0.9 | 33.9 | 9.9 |
| −4 3 3 | 1.7620 | 51.85 | 2 | 58.8 | 0.8 | 28.6 | 7.0 |
| 0 3 2 | 1.7493 | 52.25 | 2 | 218.4 | 10.6 | 30.1 | 7.7 |
| 2 −5 0 | 1.7407 | 52.53 | 2 | 199.7 | 8.8 | 39.6 | 13.2 |
| 3 0 −5 | 1.7359 | 52.69 | 2 | 225.4 | 11.1 | 31.1 | 8.1 |
| 4 1 −4 | 1.7261 | 53.01 | 2 | 178.4 | 6.9 | 15.8 | 2.1 |
| −5 2 3 | 1.7149 | 53.38 | 2 | 228.9 | 11.1 | 47.6 | 18.4 |
| −4 2 4 | 1.7031 | 53.78 | 2 | 79.5 | 1.3 | 34.3 | 9.5 |
| 1 −3 5 | 1.6944 | 54.08 | 2 | 199.8 | 8.2 | 33.8 | 9.1 |
| −5 4 1 | 1.6886 | 54.28 | 2 | 63.6 | 0.8 | 30.9 | 7.6 |
| 3 −5 3 | 1.6828 | 54.49 | 2 | 185.1 | 7.0 | 20.4 | 3.3 |
| 1 −5 4 | 1.6609 | 55.26 | 2 | 79.2 | 1.2 | 31.4 | 7.6 |
| 4 0 1 | 1.6488 | 55.71 | 2 | 88.4 | 1.5 | 36.7 | 10.2 |
| 3 3 −3 | 1.6448 | 55.85 | 2 | 191.6 | 7.0 | 32.6 | 8.1 |
| 5 −1 0 | 1.6380 | 56.10 | 2 | 68.5 | 0.9 | 32.5 | 7.9 |
| 0 5 −4 | 1.6123 | 57.08 | 2 | 138.3 | 3.5 | 48.6 | 17.3 |
| 1 4 −5 | 1.6118 | 57.10 | 2 | 111.8 | 2.3 | 34.4 | 8.7 |
| 5 −5 1 | 1.5445 | 59.83 | 2 | 65.0 | 0.7 | 30.8 | 6.5 |
| 0 3 −6 | 1.5080 | 61.43 | 2 | 40.3 | 0.3 | 53.2 | 18.6 |
| 3 0 3 | 1.5031 | 61.66 | 2 | 59.9 | 0.6 | 52.7 | 18.1 |
| 0 2 −6 | 1.4972 | 61.93 | 2 | 82.6 | 1.0 | 56.8 | 20.9 |
| 2 0 4 | 1.4957 | 62.00 | 2 | 9.5 | 0.0 | 35.5 | 8.2 |
| 1 −6 3 | 1.4886 | 62.33 | 2 | 158.2 | 3.8 | 33.9 | 7.4 |
| 5 0 0 | 1.4819 | 62.64 | 2 | 30.2 | 0.1 | 33.8 | 7.3 |
| 4 −6 2 | 1.4812 | 62.67 | 2 | 77.6 | 0.9 | 49.3 | 15.5 |
| 0 2 4 | 1.4786 | 62.79 | 2 | 37.3 | 0.2 | 47.0 | 14.0 |
| 0 5 0 | 1.4757 | 62.93 | 2 | 83.8 | 1.0 | 38.6 | 9.4 |
| 2 0 −6 | 1.4742 | 63.00 | 2 | 28.1 | 0.1 | 38.5 | 9.3 |
| 6 −4 0 | 1.4669 | 63.35 | 2 | 81.6 | 1.0 | 43.8 | 12.0 |
| 1 5 −5 | 1.4306 | 65.15 | 2 | 144.3 | 2.8 | 51.1 | 15.7 |
| 4 −4 4 | 1.4206 | 65.67 | 2 | 179.6 | 4.3 | 78.6 | 36.7 |
| 5 1 −1 | 1.4164 | 65.89 | 2 | 156.9 | 3.3 | 43.1 | 11.0 |
| 6 −4 1 | 1.4059 | 66.45 | 2 | 79.7 | 0.8 | 35.5 | 7.4 |
| 3 4 −4 | 1.4011 | 66.71 | 2 | 93.5 | 1.1 | 35.6 | 7.4 |
| 3 3 0 | 1.3988 | 66.83 | 2 | 91.2 | 1.1 | 40.8 | 9.7 |
| 3 3 −6 | 1.3965 | 66.95 | 2 | 59.8 | 0.5 | 33.4 | 6.5 |
| −6 4 3 | 1.3727 | 68.27 | 2 | 116.0 | 1.7 | 44.8 | 11.3 |
| 6 −5 1 | 1.3689 | 68.49 | 2 | 29.2 | 0.1 | 41.2 | 9.5 |
| −1 2 5 | 1.3679 | 68.55 | 2 | 148.3 | 2.7 | 53.7 | 16.2 |
| −4 4 4 | 1.3678 | 68.55 | 2 | 103.7 | 1.3 | 44.5 | 11.1 |
| −2 1 6 | 1.3655 | 68.68 | 2 | 110.2 | 1.5 | 42.8 | 10.3 |
| 2 5 −4 | 1.3629 | 68.83 | 2 | 111.0 | 1.5 | 38.3 | 8.2 |
| 5 −3 3 | 1.3610 | 68.94 | 2 | 105.7 | 1.3 | 48.5 | 13.1 |
| −6 5 2 | 1.3436 | 69.96 | 2 | 143.9 | 2.4 | 46.6 | 11.9 |

### Limits

As a test, six supercells were drawn from the harmonic phonons' own distribution of displacements, with zero-point motion. This is the rms force that the harmonic constants miss in them, as a share of the whole, at the first of 100, 300 and 600 K where it passes 40%. The test's supercell is smaller than the phonons', and has harmonic constants of its own. A large share need not shift an element's mean frequency much.

| T (K) | All atoms of S751 | O | K | V | Rb | Ag | Au |
| --- | --- | --- | --- | --- | --- | --- | --- |
| 300 | 40% | 45% | 61% | 33% | 53% | 53% | 37% |

Texture, absorption, anomalous scattering and diffuse scattering are left out. No thermal expansion could be calculated for S751, so its cell is the static one, and a warm sample's lines would shift. With the force constants interpolated between the supercell's own wave vectors, S751 has imaginary modes down to 0.53i THz, which are left out of any sum that meets them. At q = (3/10, −1/5, −3/10) in the conventional cell's reciprocal axes, interpolation gives 0.53i THz, and a supercell that holds that wave vector gives 0.35 THz. So that mode is an artefact of the interpolation. False softness tends to overstate the atoms' thermal motion, and makes other values that hang on the lowest modes less sure. In S751 40% of the rms force at 300 K isn't harmonic, so its values at that temperature and above are rough. No separate long-range electric term is added to the phonons, so the splitting of longitudinal from transverse optical modes is missing at Γ and rough near it.

Relaxed in the learned potential, S751 has the same structure as S731, with no atom over 0.01 Å from its counterpart. So the thermal motion and expansion here are that one structure's, and can't tell those polymorphs apart.

## Local structure and the atoms' vibrations of polymorph S751

The phonons here are calculated in the learned interatomic potential that was used for the structure search.

Total scattering and X-ray absorption fine structure see distances between atoms, blurred by vibration. Neighbours tend to move together, so the blur is less than their separate motions would give. For two atoms joined by the unit vector d, the mean square relative displacement is σ² = d·U₁·d + d·U₂·d − 2⟨(d·u₁)(d·u₂)⟩, where U is an atom's own mean square displacement and the last term is summed over all the phonons with their phases.

### Polymorph S751

The phonons are the learned potential's, from a supercell of 2400 atoms and a mesh of 8×8×8 wave vectors. Distances are those of its static structure, with no thermal expansion.

#### Near contacts

Each row is a set of contacts that symmetry makes equal, in the first shell of its two elements. Two elements are listed if their shortest distance is within 1.25 times the larger of their nearest-neighbour distances. A shell ends at the widest gap in their distances that begins within 1.35 times the shortest. σ² is in Å². The last column is the share of the two atoms' separate motion at 300 K that their moving together removes.

| Pair | Length (Å) | In the primitive cell | σ² at 20 K | σ² at 100 K | σ² at 200 K | σ² at 300 K | σ² at 450 K | σ² at 600 K | Correlation |
| --- | --- | --- | --- | --- | --- | --- | --- | --- | --- |
| K–O | 2.694 | 1 | 0.0062 | 0.0076 | 0.0112 | 0.0154 | 0.0222 | 0.0292 | 57% |
| K–O | 2.702 | 1 | 0.0059 | 0.0080 | 0.0127 | 0.0180 | 0.0262 | 0.0345 | 60% |
| K–O | 2.730 | 1 | 0.0069 | 0.0091 | 0.0143 | 0.0202 | 0.0294 | 0.0388 | 58% |
| K–O | 2.742 | 1 | 0.0077 | 0.0102 | 0.0160 | 0.0226 | 0.0329 | 0.0435 | 57% |
| K–O | 2.744 | 1 | 0.0065 | 0.0089 | 0.0140 | 0.0197 | 0.0286 | 0.0377 | 53% |
| K–O | 2.790 | 1 | 0.0070 | 0.0094 | 0.0148 | 0.0209 | 0.0304 | 0.0401 | 51% |
| K–O | 2.793 | 1 | 0.0081 | 0.0114 | 0.0185 | 0.0264 | 0.0386 | 0.0510 | 50% |
| K–O | 2.796 | 1 | 0.0077 | 0.0115 | 0.0189 | 0.0270 | 0.0395 | 0.0522 | 58% |
| K–O | 2.821 | 1 | 0.0077 | 0.0123 | 0.0209 | 0.0301 | 0.0442 | 0.0585 | 43% |
| K–O | 2.850 | 1 | 0.0102 | 0.0172 | 0.0298 | 0.0433 | 0.0640 | 0.0849 | 44% |
| K–O | 2.866 | 1 | 0.0082 | 0.0133 | 0.0231 | 0.0334 | 0.0492 | 0.0652 | 35% |
| K–O | 2.877 | 1 | 0.0087 | 0.0128 | 0.0214 | 0.0308 | 0.0452 | 0.0598 | 56% |
| K–O | 2.925 | 1 | 0.0100 | 0.0175 | 0.0305 | 0.0444 | 0.0657 | 0.0871 | 35% |
| K–O | 2.952 | 1 | 0.0103 | 0.0167 | 0.0290 | 0.0421 | 0.0622 | 0.0824 | 36% |
| K–O | 2.953 | 1 | 0.0127 | 0.0246 | 0.0446 | 0.0655 | 0.0972 | 0.1292 | 34% |
| K–O | 2.955 | 1 | 0.0099 | 0.0163 | 0.0281 | 0.0407 | 0.0601 | 0.0797 | 25% |
| K–O | 2.956 | 1 | 0.0090 | 0.0134 | 0.0224 | 0.0323 | 0.0474 | 0.0628 | 29% |
| K–O | 2.962 | 1 | 0.0110 | 0.0204 | 0.0363 | 0.0530 | 0.0785 | 0.1042 | 35% |
| K–O | 2.966 | 1 | 0.0112 | 0.0209 | 0.0372 | 0.0544 | 0.0807 | 0.1071 | 25% |
| K–O | 2.982 | 1 | 0.0104 | 0.0188 | 0.0333 | 0.0486 | 0.0720 | 0.0956 | 33% |
| K–O | 3.012 | 1 | 0.0114 | 0.0203 | 0.0360 | 0.0526 | 0.0779 | 0.1034 | 19% |
| K–O | 3.019 | 1 | 0.0164 | 0.0399 | 0.0750 | 0.1111 | 0.1657 | 0.2205 | 23% |
| K–O | 3.040 | 1 | 0.0113 | 0.0214 | 0.0382 | 0.0559 | 0.0828 | 0.1100 | 22% |
| K–O | 3.042 | 1 | 0.0104 | 0.0181 | 0.0316 | 0.0460 | 0.0680 | 0.0903 | 27% |
| K–O | 3.074 | 1 | 0.0114 | 0.0209 | 0.0373 | 0.0545 | 0.0808 | 0.1073 | 14% |
| K–O | 3.098 | 1 | 0.0165 | 0.0406 | 0.0765 | 0.1133 | 0.1691 | 0.2249 | 1% |
| K–O | 3.175 | 1 | 0.0161 | 0.0394 | 0.0741 | 0.1098 | 0.1637 | 0.2178 | −18% |
| V–O | 1.613 | 1 | 0.0014 | 0.0014 | 0.0014 | 0.0015 | 0.0016 | 0.0018 | 96% |
| V–O | 1.623 | 1 | 0.0014 | 0.0015 | 0.0015 | 0.0015 | 0.0016 | 0.0018 | 96% |
| V–O | 1.625 | 1 | 0.0014 | 0.0015 | 0.0015 | 0.0015 | 0.0017 | 0.0019 | 96% |
| V–O | 1.625 | 1 | 0.0014 | 0.0014 | 0.0015 | 0.0015 | 0.0016 | 0.0018 | 96% |
| V–O | 1.625 | 1 | 0.0014 | 0.0014 | 0.0014 | 0.0015 | 0.0016 | 0.0018 | 96% |
| V–O | 1.630 | 1 | 0.0015 | 0.0015 | 0.0015 | 0.0015 | 0.0016 | 0.0018 | 96% |
| V–O | 1.631 | 1 | 0.0015 | 0.0015 | 0.0015 | 0.0015 | 0.0017 | 0.0019 | 95% |
| V–O | 1.640 | 1 | 0.0015 | 0.0015 | 0.0015 | 0.0016 | 0.0017 | 0.0019 | 95% |
| V–O | 1.645 | 1 | 0.0015 | 0.0015 | 0.0015 | 0.0016 | 0.0017 | 0.0019 | 97% |
| V–O | 1.647 | 1 | 0.0015 | 0.0015 | 0.0015 | 0.0016 | 0.0017 | 0.0020 | 96% |
| V–O | 1.649 | 1 | 0.0015 | 0.0015 | 0.0016 | 0.0016 | 0.0018 | 0.0020 | 97% |
| V–O | 1.658 | 1 | 0.0015 | 0.0015 | 0.0015 | 0.0016 | 0.0017 | 0.0020 | 95% |
| V–O | 1.659 | 1 | 0.0016 | 0.0016 | 0.0016 | 0.0017 | 0.0018 | 0.0021 | 96% |
| V–O | 1.669 | 1 | 0.0016 | 0.0016 | 0.0016 | 0.0017 | 0.0018 | 0.0021 | 95% |
| V–O | 1.689 | 1 | 0.0015 | 0.0015 | 0.0016 | 0.0017 | 0.0019 | 0.0022 | 94% |
| V–O | 1.718 | 1 | 0.0017 | 0.0017 | 0.0018 | 0.0019 | 0.0021 | 0.0025 | 94% |
| V–O | 1.772 | 1 | 0.0019 | 0.0019 | 0.0020 | 0.0022 | 0.0026 | 0.0031 | 94% |
| V–O | 1.782 | 1 | 0.0020 | 0.0020 | 0.0021 | 0.0023 | 0.0027 | 0.0032 | 93% |
| V–O | 1.795 | 1 | 0.0019 | 0.0020 | 0.0021 | 0.0023 | 0.0027 | 0.0032 | 96% |
| V–O | 1.796 | 1 | 0.0020 | 0.0020 | 0.0021 | 0.0023 | 0.0027 | 0.0033 | 94% |
| V–O | 1.797 | 1 | 0.0020 | 0.0020 | 0.0021 | 0.0023 | 0.0028 | 0.0033 | 93% |
| V–O | 1.798 | 1 | 0.0020 | 0.0020 | 0.0021 | 0.0023 | 0.0028 | 0.0034 | 93% |
| V–O | 1.802 | 1 | 0.0020 | 0.0020 | 0.0021 | 0.0023 | 0.0027 | 0.0032 | 95% |
| V–O | 1.805 | 1 | 0.0020 | 0.0020 | 0.0021 | 0.0024 | 0.0028 | 0.0034 | 94% |
| V–O | 1.807 | 1 | 0.0020 | 0.0020 | 0.0021 | 0.0023 | 0.0028 | 0.0034 | 93% |
| V–O | 1.808 | 1 | 0.0020 | 0.0020 | 0.0021 | 0.0024 | 0.0028 | 0.0034 | 94% |
| V–O | 1.812 | 1 | 0.0021 | 0.0021 | 0.0022 | 0.0024 | 0.0028 | 0.0034 | 91% |
| V–O | 1.815 | 1 | 0.0020 | 0.0021 | 0.0022 | 0.0024 | 0.0029 | 0.0035 | 95% |
| V–O | 1.817 | 1 | 0.0021 | 0.0021 | 0.0022 | 0.0024 | 0.0029 | 0.0035 | 95% |
| V–O | 1.826 | 1 | 0.0021 | 0.0021 | 0.0023 | 0.0025 | 0.0030 | 0.0036 | 94% |
| V–O | 1.828 | 1 | 0.0021 | 0.0021 | 0.0022 | 0.0025 | 0.0030 | 0.0036 | 92% |
| V–O | 1.835 | 1 | 0.0021 | 0.0021 | 0.0023 | 0.0025 | 0.0031 | 0.0037 | 93% |
| Rb–O | 2.688 | 1 | 0.0038 | 0.0051 | 0.0078 | 0.0109 | 0.0157 | 0.0206 | 68% |
| Rb–O | 2.716 | 1 | 0.0039 | 0.0056 | 0.0090 | 0.0127 | 0.0184 | 0.0242 | 70% |
| Rb–O | 2.755 | 1 | 0.0053 | 0.0066 | 0.0099 | 0.0138 | 0.0199 | 0.0261 | 76% |
| Rb–O | 2.756 | 1 | 0.0054 | 0.0066 | 0.0098 | 0.0137 | 0.0197 | 0.0259 | 72% |
| Rb–O | 2.934 | 1 | 0.0075 | 0.0115 | 0.0194 | 0.0279 | 0.0411 | 0.0544 | 48% |
| Rb–O | 2.993 | 1 | 0.0075 | 0.0123 | 0.0210 | 0.0303 | 0.0447 | 0.0592 | 47% |
| Rb–O | 3.222 | 1 | 0.0131 | 0.0358 | 0.0682 | 0.1012 | 0.1511 | 0.2011 | −8% |
| Rb–O | 3.303 | 1 | 0.0244 | 0.0865 | 0.1694 | 0.2530 | 0.3786 | 0.5045 | −33% |
| Ag–O | 2.154 | 1 | 0.0028 | 0.0035 | 0.0049 | 0.0066 | 0.0093 | 0.0121 | 80% |
| Ag–O | 2.164 | 1 | 0.0031 | 0.0035 | 0.0046 | 0.0061 | 0.0084 | 0.0109 | 80% |
| Ag–O | 2.245 | 1 | 0.0040 | 0.0048 | 0.0068 | 0.0092 | 0.0130 | 0.0170 | 77% |
| Ag–O | 2.257 | 1 | 0.0034 | 0.0049 | 0.0077 | 0.0107 | 0.0154 | 0.0203 | 68% |
| Ag–O | 2.306 | 1 | 0.0042 | 0.0056 | 0.0085 | 0.0118 | 0.0169 | 0.0222 | 70% |
| Ag–O | 2.363 | 1 | 0.0044 | 0.0069 | 0.0115 | 0.0163 | 0.0238 | 0.0315 | 67% |
| Ag–O | 2.373 | 1 | 0.0044 | 0.0068 | 0.0113 | 0.0160 | 0.0234 | 0.0308 | 64% |
| Ag–O | 2.429 | 1 | 0.0057 | 0.0086 | 0.0142 | 0.0203 | 0.0298 | 0.0394 | 77% |
| Ag–O | 2.494 | 1 | 0.0065 | 0.0115 | 0.0198 | 0.0287 | 0.0423 | 0.0560 | 40% |
| Ag–O | 2.537 | 1 | 0.0073 | 0.0141 | 0.0249 | 0.0363 | 0.0536 | 0.0712 | 33% |
| Ag–O | 2.672 | 1 | 0.0100 | 0.0245 | 0.0458 | 0.0677 | 0.1009 | 0.1341 | 20% |
| Au–O | 1.990 | 1 | 0.0018 | 0.0019 | 0.0022 | 0.0026 | 0.0033 | 0.0042 | 92% |
| Au–O | 2.002 | 1 | 0.0020 | 0.0021 | 0.0023 | 0.0027 | 0.0034 | 0.0042 | 92% |

Where a shell is narrow, a measurement sees its thermal σ² and the static variance of its lengths added together. By kind, and split at any gap of over 0.2 Å, these are:

| Pair | Contacts in the primitive cell | Mean length (Å) | Static variance (Å²) | Thermal σ² at 20 K (Å²) | At 300 K | Range of lengths (Å) | Range of σ² at 300 K |
| --- | --- | --- | --- | --- | --- | --- | --- |
| K–O | 27 | 2.908 | 0.0164 | 0.0100 | 0.0456 | 2.694 to 3.175 | 0.0154 to 0.1133 |
| V–O | 32 | 1.726 | 0.0068 | 0.0018 | 0.0020 | 1.613 to 1.835 | 0.0015 to 0.0025 |
| Rb–O from 2.69 Å | 6 | 2.807 | 0.0131 | 0.0056 | 0.0182 | 2.688 to 2.993 | 0.0109 to 0.0303 |
| Rb–O from 3.22 Å | 2 | 3.263 | 0.0016 | 0.0187 | 0.1771 | 3.222 to 3.303 | 0.1012 to 0.2530 |
| Ag–O | 11 | 2.363 | 0.0236 | 0.0051 | 0.0209 | 2.154 to 2.672 | 0.0061 to 0.0677 |
| Au–O | 2 | 1.996 | 0.0000 | 0.0019 | 0.0026 | 1.990 to 2.002 | 0.0026 to 0.0027 |

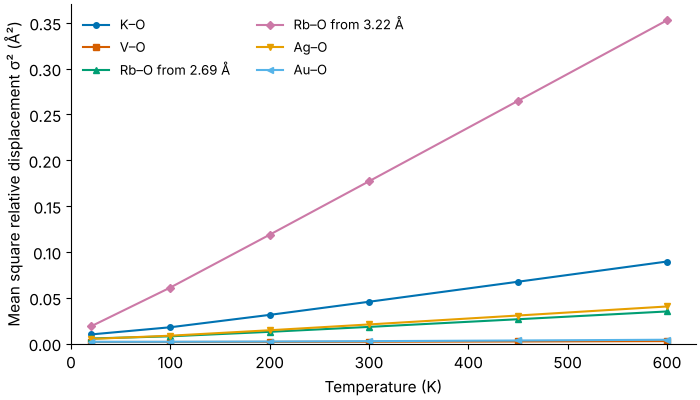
The mean σ² of each kind of near contact in S751. A stiff bond has a small value that rises slowly.

#### Pair distribution

Every pair within 13.5 Å adds a Gaussian of variance σ² at its distance. With ρᵢⱼ(r) the pairs of two elements per Å and per atom, each counted from both of its atoms, ρ the atoms per Å³ and w an element's weight, G(r) = Σ wᵢ·wⱼ·ρᵢⱼ(r)/(⟨w⟩²·r) − 4πr·ρ. Here ρ = 1/15.684. For X-rays w is taken as the atomic number, and for neutrons it is the natural element's scattering length in pymatgen's table. That length is negative for V, whose pairs with the other elements give negative peaks. At 300 K, in 1/Å²:

| r (Å) | X-rays | neutrons |
| --- | --- | --- |
| 1.20 | −0.96 | −0.96 |
| 1.30 | −1.04 | −1.04 |
| 1.40 | −1.12 | −1.12 |
| 1.50 | −1.19 | −1.20 |
| 1.60 | 0.46 | −1.59 |
| 1.70 | 0.05 | −1.61 |
| 1.80 | 0.73 | −1.82 |
| 1.90 | −0.99 | −1.42 |
| 2.00 | −0.72 | −0.67 |
| 2.10 | −1.21 | −1.08 |
| 2.20 | −1.09 | −0.86 |
| 2.30 | −1.18 | −0.94 |
| 2.40 | −1.34 | −1.12 |
| 2.50 | −1.39 | −1.03 |
| 2.60 | −1.09 | 0.29 |
| 2.70 | −0.45 | 2.88 |
| 2.80 | 0.06 | 4.86 |
| 2.90 | 0.06 | 4.10 |
| 3.00 | −0.32 | 1.66 |
| 3.10 | −0.60 | 0.45 |
| 3.20 | −0.45 | 0.15 |
| 3.30 | 0.58 | 0.05 |
| 3.40 | 1.73 | −0.06 |
| 3.50 | 1.74 | −0.23 |
| 3.60 | 1.78 | −0.49 |
| 3.70 | 1.52 | −0.73 |
| 3.80 | 1.23 | −0.90 |
| 3.90 | 0.96 | −0.95 |
| 4.00 | 0.70 | −0.90 |
| 4.10 | 0.65 | −0.92 |
| 4.20 | 0.82 | −0.86 |
| 4.30 | 0.94 | −0.76 |
| 4.40 | 0.78 | −0.64 |
| 4.50 | 0.43 | −0.42 |
| 4.60 | 0.02 | −0.06 |
| 4.70 | −0.51 | 0.26 |
| 4.80 | −0.99 | 0.46 |
| 4.90 | −1.31 | 0.58 |
| 5.00 | −1.48 | 0.64 |
| 5.10 | −1.54 | 0.63 |
| 5.20 | −1.54 | 0.48 |
| 5.30 | −1.48 | 0.30 |
| 5.40 | −1.34 | 0.27 |
| 5.50 | −1.14 | 0.41 |
| 5.60 | −0.96 | 0.54 |
| 5.70 | −0.76 | 0.55 |
| 5.80 | −0.46 | 0.40 |
| 5.90 | −0.10 | 0.11 |
| 6.00 | 0.19 | −0.22 |
| 6.10 | 0.35 | −0.50 |
| 6.20 | 0.35 | −0.69 |
| 6.30 | 0.22 | −0.76 |
| 6.40 | 0.13 | −0.73 |
| 6.50 | 0.17 | −0.63 |
| 6.60 | 0.30 | −0.54 |
| 6.70 | 0.48 | −0.48 |
| 6.80 | 0.74 | −0.38 |
| 6.90 | 1.02 | −0.20 |
| 7.00 | 1.25 | 0.03 |
| 7.10 | 1.42 | 0.29 |
| 7.20 | 1.47 | 0.54 |
| 7.30 | 1.38 | 0.72 |
| 7.40 | 1.13 | 0.79 |
| 7.50 | 0.73 | 0.78 |
| 7.60 | 0.27 | 0.72 |
| 7.70 | −0.21 | 0.62 |
| 7.80 | −0.68 | 0.45 |
| 7.90 | −1.07 | 0.21 |
| 8.00 | −1.31 | −0.07 |

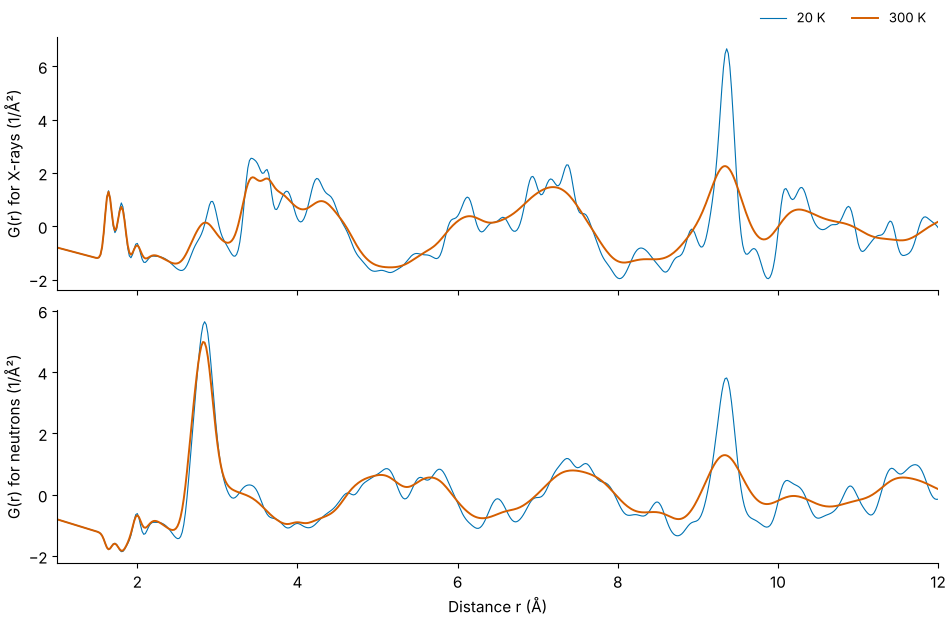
The reduced pair distribution function of S751 at 20 and 300 K, weighted for X-rays and for neutrons. The peaks' widths come from harmonic vibration alone, with no instrument's blur.

#### Kinetic energies and isotopes

An atom's kinetic energy K is half of its share of every mode's energy, and its mean force constant is its mass times its mean square angular frequency. K exceeds the classical 3kT/2 by an amount that, when hot, goes as the force constant over the mass, so among one element's sites the stiffest draws the heavy isotopes most. Modes too soft to count elsewhere are given their classical energy here. For a nominal isotope one unit heavier than the element's mean mass m, whether or not it has one, ln β = (K/kT − 3/2)/(m + 1), to first order in the mass. For the first site below at 300 K that is (54.756/25.852 − 1.5)/(16.00 + 1) = 36.36×10⁻³. Between two phases at equilibrium the difference of their 1000 ln β is the vibrational part of the fractionation, per thousand. In the heaviest elements the nucleus's size matters more.

| Element | Atoms | Nearest neighbour (Å) | K at 20 K (meV) | K at 300 K | K at 600 K | Force constant (N/m) | 1000 ln β at 300 K | At 600 K |
| --- | --- | --- | --- | --- | --- | --- | --- | --- |
| O | 1 | 1.782 | 39.543 | 54.756 | 86.543 | 239 | 36.36 | 10.23 |
| O | 1 | 1.772 | 39.242 | 54.877 | 86.685 | 244 | 36.63 | 10.39 |
| O | 1 | 1.812 | 39.901 | 54.583 | 86.371 | 234 | 35.96 | 10.03 |
| O | 1 | 1.802 | 39.185 | 54.640 | 86.496 | 238 | 36.10 | 10.17 |
| O | 1 | 1.625 | 36.323 | 54.642 | 86.894 | 255 | 36.10 | 10.62 |
| O | 1 | 1.625 | 36.973 | 55.235 | 87.284 | 266 | 37.45 | 11.07 |
| O | 1 | 1.659 | 37.871 | 54.431 | 86.558 | 242 | 35.62 | 10.24 |
| O | 1 | 1.623 | 37.257 | 54.953 | 87.064 | 259 | 36.81 | 10.82 |
| O | 1 | 1.689 | 39.543 | 56.121 | 87.702 | 276 | 39.46 | 11.54 |
| O | 1 | 1.649 | 36.982 | 54.293 | 86.548 | 243 | 35.30 | 10.23 |
| O | 1 | 1.625 | 37.875 | 55.455 | 87.396 | 269 | 37.95 | 11.20 |
| O | 1 | 1.669 | 39.295 | 55.116 | 86.939 | 253 | 37.18 | 10.68 |
| O | 1 | 1.797 | 39.298 | 54.712 | 86.531 | 239 | 36.26 | 10.21 |
| O | 1 | 1.796 | 40.061 | 54.765 | 86.507 | 238 | 36.38 | 10.18 |
| O | 1 | 1.807 | 38.895 | 54.402 | 86.342 | 234 | 35.55 | 10.00 |
| O | 1 | 1.795 | 38.308 | 54.553 | 86.524 | 240 | 35.90 | 10.20 |
| O | 1 | 1.718 | 41.125 | 55.705 | 87.135 | 256 | 38.52 | 10.90 |
| O | 1 | 1.631 | 36.951 | 54.865 | 87.011 | 258 | 36.61 | 10.76 |
| O | 1 | 1.645 | 37.297 | 54.635 | 86.783 | 250 | 36.08 | 10.50 |
| O | 1 | 1.658 | 37.604 | 55.029 | 87.052 | 258 | 36.98 | 10.80 |
| O | 1 | 1.613 | 38.179 | 55.322 | 87.306 | 266 | 37.65 | 11.09 |
| O | 1 | 1.647 | 37.669 | 54.771 | 86.849 | 252 | 36.39 | 10.57 |
| O | 1 | 1.640 | 36.813 | 54.768 | 86.942 | 255 | 36.39 | 10.68 |
| O | 1 | 1.630 | 35.845 | 54.628 | 86.882 | 254 | 36.07 | 10.61 |
| K | 1 | 2.730 | 11.274 | 40.015 | 78.181 | 39 | 1.19 | 0.30 |
| K | 1 | 2.694 | 10.662 | 39.892 | 78.119 | 35 | 1.07 | 0.27 |
| K | 1 | 2.702 | 11.477 | 40.022 | 78.185 | 39 | 1.20 | 0.30 |
| V | 1 | 1.613 | 36.982 | 54.108 | 86.310 | 748 | 11.42 | 3.26 |
| V | 1 | 1.625 | 36.741 | 54.244 | 86.447 | 763 | 11.52 | 3.31 |
| V | 1 | 1.640 | 37.505 | 54.503 | 86.574 | 772 | 11.71 | 3.36 |
| V | 1 | 1.623 | 37.209 | 54.432 | 86.533 | 769 | 11.66 | 3.34 |
| V | 1 | 1.625 | 37.821 | 54.514 | 86.554 | 770 | 11.72 | 3.35 |
| V | 1 | 1.631 | 37.157 | 54.419 | 86.540 | 770 | 11.65 | 3.35 |
| V | 1 | 1.625 | 36.953 | 54.290 | 86.459 | 763 | 11.55 | 3.31 |
| V | 1 | 1.630 | 37.529 | 54.552 | 86.598 | 775 | 11.75 | 3.37 |
| Rb | 1 | 2.688 | 8.961 | 39.620 | 77.981 | 58 | 0.38 | 0.10 |
| Ag | 1 | 2.154 | 7.710 | 39.651 | 78.003 | 77 | 0.31 | 0.08 |
| Ag | 1 | 2.306 | 6.547 | 39.257 | 77.798 | 42 | 0.17 | 0.04 |
| Ag | 1 | 2.245 | 7.906 | 39.543 | 77.944 | 67 | 0.27 | 0.07 |
| Au | 1 | 1.990 | 8.761 | 39.960 | 78.171 | 195 | 0.23 | 0.06 |

### Limits

As a test, six supercells were drawn from the harmonic phonons' own distribution of displacements, with zero-point motion. This is the rms force that the harmonic constants miss in them, as a share of the whole, at the first of 100, 300 and 600 K where it passes 40%. The test's supercell is smaller than the phonons', and has harmonic constants of its own. A large share need not shift an element's mean frequency much.

| T (K) | All atoms of S751 | O | K | V | Rb | Ag | Au |
| --- | --- | --- | --- | --- | --- | --- | --- |
| 300 | 40% | 45% | 61% | 33% | 53% | 53% | 37% |

The motion is harmonic, so the peaks are symmetric. These values have no error bar of their own. With the force constants interpolated between the supercell's own wave vectors, S751 has imaginary modes down to 0.53i THz, which are left out of any sum that meets them. At q = (3/10, −1/5, −3/10) in the conventional cell's reciprocal axes, interpolation gives 0.53i THz, and a supercell that holds that wave vector gives 0.35 THz. So that mode is an artefact of the interpolation. False softness tends to overstate the atoms' thermal motion, and makes other values that hang on the lowest modes less sure. In S751 40% of the rms force at 300 K isn't harmonic, so its values at that temperature and above are rough. No separate long-range electric term is added to the phonons, so the splitting of longitudinal from transverse optical modes is missing at Γ and rough near it. The K–O shell has no clear end, as the next distance after 3.175 Å is 3.375 Å. The Rb–O shell has no clear end, as the next distance after 3.303 Å is 3.744 Å. The Ag–O shell has no clear end, as the next distance after 2.672 Å is 2.853 Å.

Relaxed in the learned potential, S751 has the same structure as S731, with no atom over 0.01 Å from its counterpart. So these values are that one structure's, and can't tell those polymorphs apart.

## Optical properties of K3RbV8Ag3AuO24 in polymorph S751

It is one ordered structure, in space group P1.

#### Set-up

The cell has 40 atoms, and these vectors in Å, which fix the axes x, y and z and all fractional coordinates: a₁ = (9.3690, -0.1086, 0.0196); a₂ = (-4.0640, 8.4318, -0.0017); a₃ = (-2.8451, -3.8931, 7.8046). The ground state is that of r²SCAN+rVV10 in VASP, at 600 eV on a 3×3×2 mesh, with 360 valence electrons.

```
       N       E                     dE             d eps       ncg     rms          rms(c)
DAV:   1    -0.558541188889E+03   -0.55854E+03   -0.58157E+01  8700   0.124E+02    0.117E+02
DAV:   2    -0.754269795706E+03   -0.19573E+03   -0.95215E+02  8265   0.655E+02    0.111E+02
DAV:   3    -0.579966602212E+03    0.17430E+03   -0.39058E+02  8370   0.161E+02    0.589E+01
DAV:   4    -0.530729055085E+03    0.49238E+02   -0.74803E+01  8685   0.725E+01    0.417E+01
DAV:   5    -0.501109072353E+03    0.29620E+02   -0.64727E+01  8250   0.705E+01    0.198E+01
DAV:   6    -0.499080737943E+03    0.20283E+01   -0.24048E+01  8685   0.494E+01    0.128E+01
DAV:   7    -0.498584909223E+03    0.49583E+00   -0.84823E+00  8520   0.297E+01    0.740E+00
DAV:   8    -0.498635631329E+03   -0.50722E-01   -0.18539E+00  8865   0.146E+01    0.634E+00
DAV:   9    -0.498555774443E+03    0.79857E-01   -0.19356E+00  7755   0.237E+01    0.403E+00
DAV:  10    -0.498462408286E+03    0.93366E-01   -0.54567E-01  8820   0.528E+00    0.277E+00
DAV:  11    -0.498281157014E+03    0.18125E+00   -0.23726E-01  6990   0.928E+00    0.627E-01
DAV:  12    -0.498300662854E+03   -0.19506E-01   -0.21000E-01  8655   0.215E+00    0.607E-01
DAV:  13    -0.498301597394E+03   -0.93454E-03   -0.19132E-02  8865   0.119E+00    0.348E-01
DAV:  14    -0.498301798028E+03   -0.20063E-03   -0.54010E-03  8895   0.657E-01    0.176E-01
DAV:  15    -0.498301669955E+03    0.12807E-03   -0.11956E-03  8280   0.430E-01    0.822E-02
DAV:  16    -0.498301727265E+03   -0.57310E-04   -0.51830E-04  8775   0.160E-01    0.568E-02
DAV:  17    -0.498301881859E+03   -0.15459E-03   -0.24378E-04  7950   0.193E-01    0.826E-02
DAV:  18    -0.498301746181E+03    0.13568E-03   -0.11441E-04  6630   0.192E-01    0.384E-02
DAV:  19    -0.498301723342E+03    0.22839E-04   -0.91583E-05  4875   0.116E-01    0.118E-02
DAV:  20    -0.498301728489E+03   -0.51470E-05   -0.57630E-05  5265   0.433E-02
   1 F= -.49830173E+03 E0= -.49830173E+03  d E =-.111353E-41
```

Its density was then held while many empty bands were found on other meshes. ε₂ is the sum of the squared dipoles of all the vertical transitions at each energy, integrated by tetrahedra, and ε₁ follows from it by the Kramers–Kronig relation. This treats electrons and holes as independent, so it has no excitons, no local fields and no transitions that need a phonon. These are the optical run's main settings.

```
ENCUT = 600
NBANDS = 360
ISMEAR = -5
SIGMA = 0.03
METAGGA = R2SCAN
LUSE_VDW = True
BPARAM = 11.95
CPARAM = 0.0093
ICHARG = 11
LOPTICS = True
OMEGAMAX = 120
NEDOS = 12001
CSHIFT = 1e-06
```

#### Convergence

On the 2×2×2 mesh VASP's real part begins with the static tensor:

```
  frequency dependent      REAL DIELECTRIC FUNCTION (independent particle, no local field effects) density-density
     E(ev)        X           Y           Z          XY          YZ          ZX
    0.000000    4.555224    4.818515    4.582282    0.174938   -0.394751    0.480355
```

On the 3×3×3 mesh VASP's real part begins with the static tensor:

```
  frequency dependent      REAL DIELECTRIC FUNCTION (independent particle, no local field effects) density-density
     E(ev)        X           Y           Z          XY          YZ          ZX
    0.000000    4.559817    4.826416    4.586157    0.178642   -0.396993    0.479190
```

| Mesh | Distinct points | Bands | Complete to (eV) | Least direct gap (eV) | ε₁(0) along x | Along y | Along z | Mean |
| --- | --- | --- | --- | --- | --- | --- | --- | --- |
| 2×2×2 | 8 | 360 | 22.82 | 1.788 | 4.555 | 4.819 | 4.582 | 4.652 |
| 3×3×3 | 14 | 360 | 22.81 | 1.797 | 4.560 | 4.826 | 4.586 | 4.657 |

A run is complete up to its top band's lowest level, measured from the valence top. VASP rounds the number of bands up to suit its processors, so two meshes can have unlike numbers. The finer mesh is the one used from here on. As a check, the static limit was also summed directly from the dipoles at the mesh's points, as ε = 1 + (8π e²/V) Σ w r²/ΔE, where r² is the squared dipole as a mean over x, y and z, with e² = 14.400 eV Å, V = 613.83 Å³ and w each point's weight with its spins. That gives 4.646, against 4.657 from VASP. Up to 20 eV, where both runs are complete, this sum is 4.424 on the coarser mesh and 4.422 on the finer. The table shows how this sum and the oscillator strengths build up with the transitions' energy.

| Up to (eV) | ε₁(0) so far | Electrons' worth of strength |
| --- | --- | --- |
| 2 | 1.017 | 0.03 |
| 3 | 1.268 | 0.77 |
| 4 | 1.762 | 3.56 |
| 5 | 2.337 | 8.76 |
| 6 | 2.829 | 15.29 |
| 7 | 3.172 | 21.74 |
| 8 | 3.509 | 30.22 |
| 9 | 3.787 | 39.07 |
| 10 | 3.935 | 44.94 |
| 12 | 4.082 | 52.81 |
| 14 | 4.195 | 61.24 |
| 16 | 4.281 | 69.80 |
| 18 | 4.354 | 79.15 |
| 20 | 4.422 | 90.15 |
| 22 | 4.505 | 106.40 |
| 24 | 4.575 | 122.86 |
| 26 | 4.603 | 130.39 |
| 28 | 4.614 | 133.88 |
| 30 | 4.617 | 134.98 |
| all | 4.646 | 161.00 |

A complete set of bands would give about the cell's 360 electrons, so 199 are missing, all in transitions above 22.81 eV. One electron's strength at the energy ΔE adds (4π e² ħ²/mV)/ΔE² = 2.25 eV²/ΔE² to the static permittivity. So the permittivity here is too low, by at most 199 × 2.25/22.81² = 0.86, and by less as far as those transitions lie higher.

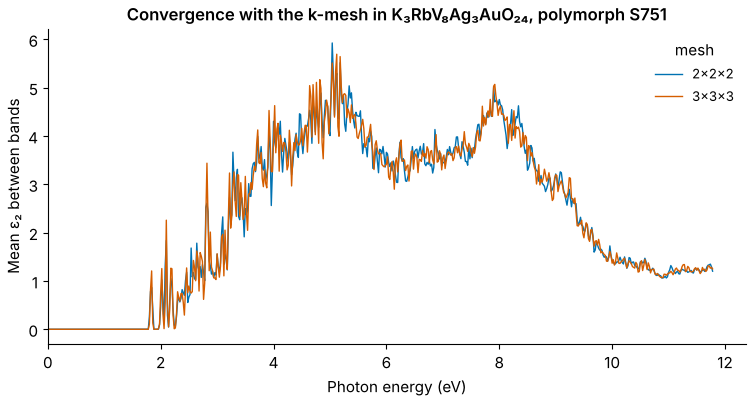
The mean ε₂ of transitions between bands on each k-mesh, as calculated, with no shift and no further smoothing.

#### The gap

The band edges were sought on the finer mesh and in a further run at the held density, at Γ and at the band edges' own points. These are VASP's levels in eV round the gap, where the edges and the least direct gap lie.

```
 k-point     1 :       0.0000    0.3333    0.0000
  band No.  band energies     occupation
    179       2.0202      2.00000
    180       2.4069      2.00000
    181       4.2041      0.00000
    182       4.3706      0.00000
 k-point     2 :       0.0000    0.0000    0.0000
  band No.  band energies     occupation
    179       2.0243      2.00000
    180       2.3769      2.00000
    181       4.1815      0.00000
    182       4.3997      0.00000
```

So r²SCAN+rVV10 has the valence top at (0, 0.333, 0) and the conduction bottom at Γ, and its gap is 4.1815 − 2.4069 = 1.775 eV. The least direct gap is 1.797 eV, at (0, 0.333, 0).

A semilocal functional tends to make gaps too narrow, so the levels were calculated again in the hybrid HSE06. A gap needs fewer k-points than a spectrum does. It was run at 500 eV on a 2×2×2 mesh, with the band edges' own points added at no weight where the mesh lacks them. r²SCAN was run first with the same settings and no rVV10, to give the starting orbitals and a gap to compare with.

```
 k-point     3 :       0.0000    0.5000    0.0000
  band No.  band energies     occupation
    179       2.0328      2.00000
    180       2.4296      2.00000
    181       4.2242      0.00000
    182       4.4024      0.00000
 k-point     1 :       0.0000    0.0000    0.0000
  band No.  band energies     occupation
    179       2.0399      2.00000
    180       2.3898      2.00000
    181       4.2018      0.00000
    182       4.4194      0.00000
```

Its gap is 4.2018 − 2.4296 = 1.772 eV, and its least direct gap among these few points 1.795 eV. The hybrid then took these settings and cycles.

```
ENCUT = 500
NBANDS = 220
GGA = PE
LHFCALC = True
HFSCREEN = 0.20787
PRECFOCK = Fast
```

```
       N       E                     dE             d eps       ncg     rms          rms(c)
DAV:   1    -0.364700735250E+03   -0.36470E+03   -0.59238E+00  6740   0.295E+01    0.784E+00
DAV:   2    -0.364280696557E+03    0.42004E+00   -0.97132E-01  7680   0.118E+01    0.515E+00
DAV:   3    -0.364364173758E+03   -0.83477E-01   -0.40817E-01  7920   0.617E+00    0.462E+00
DAV:   4    -0.364330489751E+03    0.33684E-01   -0.80610E-02  7700   0.267E+00    0.339E+00
DAV:   5    -0.364335427619E+03   -0.49379E-02   -0.53930E-02  7080   0.155E+00    0.256E+00
DAV:   6    -0.364334440337E+03    0.98728E-03   -0.63910E-03  5360   0.948E-01    0.199E+00
DAV:   7    -0.364333990338E+03    0.45000E-03   -0.16069E-03  3720   0.600E-01    0.157E+00
DAV:   8    -0.364334044417E+03   -0.54079E-04   -0.12375E-03  3600   0.364E-01
   1 F= -.36433404E+03 E0= -.36433404E+03  d E =-.142278E-58
```

These are its levels at every point that was run.

```
 k-point     1 :       0.0000    0.0000    0.0000
  band No.  band energies     occupation
    179       1.3931      2.00000
    180       1.7390      2.00000
    181       4.6637      0.00000
    182       4.8819      0.00000
 k-point     2 :       0.5000    0.0000    0.0000
  band No.  band energies     occupation
    179       1.4001      2.00000
    180       1.7305      2.00000
    181       4.7287      0.00000
    182       4.8586      0.00000
 k-point     3 :       0.0000    0.5000    0.0000
  band No.  band energies     occupation
    179       1.3621      2.00000
    180       1.7844      2.00000
    181       4.6912      0.00000
    182       4.8682      0.00000
 k-point     4 :       0.5000    0.5000    0.0000
  band No.  band energies     occupation
    179       1.4685      2.00000
    180       1.7242      2.00000
    181       4.7125      0.00000
    182       4.8747      0.00000
 k-point     5 :       0.0000    0.0000    0.5000
  band No.  band energies     occupation
    179       1.3914      2.00000
    180       1.7365      2.00000
    181       4.6815      0.00000
    182       4.8817      0.00000
 k-point     6 :       0.5000    0.0000    0.5000
  band No.  band energies     occupation
    179       1.3988      2.00000
    180       1.7271      2.00000
    181       4.6740      0.00000
    182       4.8691      0.00000
 k-point     7 :       0.0000    0.5000    0.5000
  band No.  band energies     occupation
    179       1.3544      2.00000
    180       1.7403      2.00000
    181       4.7315      0.00000
    182       4.9398      0.00000
 k-point     8 :       0.5000    0.5000    0.5000
  band No.  band energies     occupation
    179       1.3958      2.00000
    180       1.7363      2.00000
    181       4.7213      0.00000
    182       4.9193      0.00000
 k-point     9 :       0.0000    0.3333    0.0000
  band No.  band energies     occupation
    179       1.3719      2.00000
    180       1.7732      2.00000
    181       4.6896      0.00000
    182       4.8544      0.00000
```

The valence top lies at (0, 0.5, 0) and the conduction bottom at Γ, so the gap is 4.6637 − 1.7844 = 2.879 eV. Among these points the least direct gap is 2.907 eV, at (0, 0.5, 0). At the same settings the hybrid thus changes the gap by +1.107 eV. Those settings, with no rVV10, a lower cutoff and fewer points, take the gap from r²SCAN+rVV10's 1.775 to 1.772 eV, which no error bar here covers. Against the gap of the spectrum's own bands, HSE06's lies 2.8793 − 1.7746 = 1.1047 eV higher. Moving all their empty levels up by that puts their least direct gap at 1.797 + 1.105 = 2.90 eV.

For an error bar both were run again on a 2×2×1 mesh. First r²SCAN, then HSE06:

```
 k-point     3 :       0.0000    0.5000    0.0000
  band No.  band energies     occupation
    179       2.0345      2.00000
    180       2.4286      2.00000
    181       4.2208      0.00000
    182       4.4020      0.00000
 k-point     1 :       0.0000    0.0000    0.0000
  band No.  band energies     occupation
    179       2.0420      2.00000
    180       2.3887      2.00000
    181       4.1997      0.00000
    182       4.4165      0.00000
```

```
 k-point     3 :       0.0000    0.5000    0.0000
  band No.  band energies     occupation
    179       1.3609      2.00000
    180       1.7807      2.00000
    181       4.6902      0.00000
    182       4.8684      0.00000
 k-point     1 :       0.0000    0.0000    0.0000
  band No.  band energies     occupation
    179       1.3919      2.00000
    180       1.7351      2.00000
    181       4.6631      0.00000
    182       4.8818      0.00000
```

Here the gaps are 4.1997 − 2.4286 = 1.771 eV and 4.6631 − 1.7807 = 2.882 eV, so the hybrid's change is +1.111 eV. HSE06's gaps on the two meshes differ by |2.8793 − 2.8824| = 0.0031 eV.

Heavy atoms' orbitals make up part of the band edges, so r²SCAN was also run with spinors and spin–orbit coupling, self-consistently on a 2×2×2 mesh with the band edges' own points added. These are the edges without the coupling, and then with it, where each level holds one electron.

```
 k-point     3 :       0.0000    0.5000    0.0000
  band No.  band energies     occupation
    179       1.9514      2.00000
    180       2.3487      2.00000
    181       4.1430      0.00000
    182       4.3211      0.00000
 k-point     1 :       0.0000    0.0000    0.0000
  band No.  band energies     occupation
    179       1.9585      2.00000
    180       2.3089      2.00000
    181       4.1207      0.00000
    182       4.3382      0.00000
```

```
 k-point     3 :       0.0000    0.5000    0.0000
  band No.  band energies     occupation
    357       2.0020      1.00000
    358       2.0020      1.00000
    359       2.3769      1.00000
    360       2.3769      1.00000
    361       4.1426      0.00000
    362       4.1426      0.00000
    363       4.3214      0.00000
    364       4.3214      0.00000
 k-point     1 :       0.0000    0.0000    0.0000
  band No.  band energies     occupation
    357       2.0102      1.00000
    358       2.0102      1.00000
    359       2.3374      1.00000
    360       2.3374      1.00000
    361       4.1203      0.00000
    362       4.1203      0.00000
    363       4.3369      0.00000
    364       4.3369      0.00000
```

The gap goes from 4.1207 − 2.3487 = 1.772 eV to 4.1203 − 2.3769 = 1.743 eV, a change of -0.029 eV. Added to HSE06's gap, that gives 2.85 eV. The spectrum below leaves the coupling out.

#### Which transitions are allowed

A transition's oscillator strength along an axis is f = ΔE |r|² / (ħ²/2m), with r the dipole between its two states, read from VASP's file WAVEDER. It is added up over degenerate levels, for one spin. ħ²/2m is 3.810 eV Å². Here and below, physical constants are CODATA's. V1 is the highest filled band and C1 the lowest empty one. Here a transition counts as allowed if f reaches 0.05 along some axis, as forbidden if it stays under 0.001, and as weak in between. These are the lowest at the points of the further run, among those from at most the 11 highest filled bands to at most the 7 lowest empty ones, with r²SCAN+rVV10's own energies.

At (0, 0.333, 0):

| ΔE (eV) | From | To | r² along x, y, z (Å²) | f along x | f along y | f along z | Kind |
| --- | --- | --- | --- | --- | --- | --- | --- |
| 1.797 | V1 (Ag d 56%, O p 26% and V d 10%) | C1 (V d 78% and O p 15%) | 0.0733, 0.0167, 0.0360 | 0.0345 | 0.0079 | 0.0170 | weak |
| 1.964 | V1 (Ag d 56%, O p 26% and V d 10%) | C2 (V d 78% and O p 16%) | 0.0699, 0.0067, 0.0134 | 0.0360 | 0.0034 | 0.0069 | weak |
| 2.088 | V1 (Ag d 56%, O p 26% and V d 10%) | C3 (V d 77% and O p 18%) | 0.0128, 0.0196, 0.0194 | 0.0070 | 0.0107 | 0.0107 | weak |
| 2.184 | V2 (Ag d 53% and O p 31%) | C1 (V d 78% and O p 15%) | 0.0116, 0.0551, 0.0390 | 0.0066 | 0.0316 | 0.0223 | weak |
| 2.219 | V1 (Ag d 56%, O p 26% and V d 10%) | C4 (V d 78% and O p 16%) | 0.0066, 0.0012, 0.0048 | 0.0039 | 0.0007 | 0.0028 | weak |
| 2.262 | V1 (Ag d 56%, O p 26% and V d 10%) | C5 (V d 77% and O p 18%) | 0.0249, 0.0185, 0.0127 | 0.0148 | 0.0109 | 0.0075 | weak |
| 2.330 | V3 (Ag d 58% and O p 27%) | C1 (V d 78% and O p 15%) | 0.0020, 0.0093, 0.0170 | 0.0012 | 0.0057 | 0.0104 | weak |
| 2.336 | V1 (Ag d 56%, O p 26% and V d 10%) | C6 (V d 77% and O p 17%) | 0.0399, 0.0167, 0.0103 | 0.0245 | 0.0102 | 0.0063 | weak |
| 2.350 | V2 (Ag d 53% and O p 31%) | C2 (V d 78% and O p 16%) | 0.0130, 0.0103, 0.0100 | 0.0080 | 0.0064 | 0.0062 | weak |
| 2.405 | V4 (Ag d 39%, Au d 24% and O p 23%) | C1 (V d 78% and O p 15%) | 0.0006, 0.0050, 0.0127 | 0.0004 | 0.0032 | 0.0080 | weak |
| 2.458 | V1 (Ag d 56%, O p 26% and V d 10%) | C7 (V d 76% and O p 16%) | 0.0887, 0.0003, 0.0132 | 0.0573 | 0.0002 | 0.0085 | allowed |
| 2.475 | V2 (Ag d 53% and O p 31%) | C3 (V d 77% and O p 18%) | 0.0013, 0.0094, 0.0083 | 0.0008 | 0.0061 | 0.0054 | weak |

At Γ:

| ΔE (eV) | From | To | r² along x, y, z (Å²) | f along x | f along y | f along z | Kind |
| --- | --- | --- | --- | --- | --- | --- | --- |
| 1.805 | V1 (Ag d 57%, O p 25% and V d 11%) | C1 (V d 80% and O p 13%) | 0.0368, 0.0055, 0.0012 | 0.0174 | 0.0026 | 0.0006 | weak |
| 2.023 | V1 (Ag d 57%, O p 25% and V d 11%) | C2 (V d 78% and O p 16%) | 0.0166, 0.0004, 0.0168 | 0.0088 | 0.0002 | 0.0089 | weak |
| 2.097 | V1 (Ag d 57%, O p 25% and V d 11%) | C3 (V d 77% and O p 18%) | 0.0100, 0.0276, 0.0054 | 0.0055 | 0.0152 | 0.0030 | weak |
| 2.157 | V2 (Ag d 51% and O p 30%) | C1 (V d 80% and O p 13%) | 0.0132, 0.0000, 0.0060 | 0.0075 | 0.0000 | 0.0034 | weak |
| 2.188 | V1 (Ag d 57%, O p 25% and V d 11%) | C4 (V d 76% and O p 18%) | 0.0041, 0.0014, 0.0135 | 0.0023 | 0.0008 | 0.0078 | weak |
| 2.289 | V1 (Ag d 57%, O p 25% and V d 11%) | C5 (V d 78% and O p 15%) | 0.0050, 0.0054, 0.0015 | 0.0030 | 0.0033 | 0.0009 | weak |
| 2.301 | V3 (Ag d 57% and O p 28%) | C1 (V d 80% and O p 13%) | 0.0010, 0.0054, 0.0069 | 0.0006 | 0.0033 | 0.0041 | weak |
| 2.339 | V1 (Ag d 57%, O p 25% and V d 11%) | C6 (V d 76% and O p 17%) | 0.1490, 0.0099, 0.0195 | 0.0915 | 0.0061 | 0.0120 | allowed |
| 2.375 | V2 (Ag d 51% and O p 30%) | C2 (V d 78% and O p 16%) | 0.0001, 0.0038, 0.0000 | 0.0000 | 0.0024 | 0.0000 | weak |
| 2.422 | V4 (Ag d 45%, O p 21% and Au d 21%) | C1 (V d 80% and O p 13%) | 0.0013, 0.0024, 0.0146 | 0.0008 | 0.0015 | 0.0093 | weak |
| 2.423 | V1 (Ag d 57%, O p 25% and V d 11%) | C7 (V d 75% and O p 20%) | 0.0003, 0.0082, 0.0320 | 0.0002 | 0.0052 | 0.0203 | weak |
| 2.449 | V2 (Ag d 51% and O p 30%) | C3 (V d 77% and O p 18%) | 0.0030, 0.0002, 0.0039 | 0.0019 | 0.0001 | 0.0025 | weak |

The lowest transition, at (0, 0.333, 0), goes from Ag d 56%, O p 26% and V d 10% to V d 78% and O p 15%. It is weak, with f = 0.035 along x. The lowest allowed one at the points listed lies 0.542 eV higher, at Γ.

#### The spectrum

These are rows of VASP's imaginary part, every 0.1 eV and then every 0.5, on the 3×3×3 mesh, from just under the gap, before any shift.

```
  frequency dependent IMAGINARY DIELECTRIC FUNCTION (independent particle, no local field effects) density-density
     E(ev)      X         Y         Z        XY        YZ        ZX
    1.500000    0.000000    0.000000    0.000000    0.000000    0.000000    0.000000
    1.600000    0.000000    0.000000    0.000000    0.000000    0.000000    0.000000
    1.700000    0.000000    0.000000    0.000000    0.000000    0.000000    0.000000
    1.800000    0.055622    0.023619    0.032360    0.015747    0.019190    0.034479
    1.900000    0.000000    0.000000    0.000000    0.000000    0.000000    0.000000
    2.000000    0.471714    0.284019    0.255196    0.194708   -0.134598    0.111651
    2.100000    0.827407    3.848871    3.960602    0.655888   -3.713123   -0.416514
    2.200000    0.843467    1.365538    1.718002   -0.215316   -1.142853    0.586643
    2.300000    1.043685    0.666672    1.111759   -0.367465   -0.565223    0.900103
    2.400000    0.998388    0.427154    0.351444   -0.265037   -0.092382    0.429983
    2.500000    1.461290    0.723008    0.824267   -0.517514   -0.469696    0.672009
    2.600000    1.380760    1.072334    0.861521    0.001232   -0.558413    0.414042
    2.700000    2.317949    1.272232    1.725271    0.521312   -0.794182    0.306920
    2.800000    2.808592    1.643707    2.084598    0.374869   -0.887567    0.098507
    2.900000    1.235613    1.111826    1.286247   -0.067977   -0.205659    0.270381
    3.000000    2.233602    1.421812    1.464433   -0.395197   -0.613198    0.806418
    3.100000    1.433537    2.340996    2.721360   -0.114520   -0.072431    0.371062
    3.200000    1.737114    3.885461    1.767357    0.599313   -1.185842    0.180708
    3.300000    3.543798    4.358180    3.057937   -0.628516   -1.426998    0.628589
    3.400000    1.729456    2.852824    1.677933    0.382914   -0.813979   -0.085901
    3.500000    3.459774    3.849646    3.455105    0.170868   -1.088287    0.546847
    3.600000    2.912668    3.624150    2.493775   -0.241248   -0.169784    0.592119
    3.700000    3.815080    4.189466    3.310648    0.228076   -0.304599    1.020104
    3.800000    2.833341    3.270728    2.894676    0.079775    0.192961    0.313561
    3.900000    3.044976    3.302411    3.450446    0.112028   -0.367995    0.093406
    4.000000    3.719292    3.819260    4.056900    0.027934   -0.576242    0.387419
    4.100000    3.363430    2.501427    3.040016    0.134009   -0.219788   -0.480931
    4.200000    3.850121    3.674038    4.105707    0.027111   -0.112113    0.425381
    4.300000    4.073475    4.110012    4.081719    0.742005    0.120178    0.628167
    4.400000    3.759241    3.865849    4.607143   -0.015843    0.196529    0.571032
    4.500000    4.225604    4.198936    4.003203    0.480853    0.073222    0.530429
    4.600000    3.478174    3.889106    3.484180    0.294682   -0.286285    0.717391
    4.700000    4.824150    6.107407    5.303690   -0.105470   -0.666420    1.006045
    4.800000    3.387007    4.266390    3.334928    0.592128   -0.014105    0.200270
    4.900000    3.706984    5.416072    4.136819    0.685412   -0.191045    0.538196
    5.000000    3.635143    5.828862    3.574051    1.680247   -0.069049    0.588756
    5.100000    5.386679    5.673305    4.542686    1.826416   -0.169122    1.526892
    5.200000    4.590881    5.688718    4.687826    0.966316   -1.006638    1.128325
    5.300000    4.714237    4.928444    3.346987    1.037805   -0.156409    0.811742
    5.400000    4.055796    4.895488    3.758475    0.784062   -0.454824    0.766085
    5.500000    4.052511    4.042301    3.511690    0.184721   -0.468223    0.999605
    5.600000    4.085045    4.218705    4.018311    0.227311   -0.462485    0.940507
    5.700000    4.055634    3.870949    4.137536    0.152733   -0.780022    0.966155
    5.800000    4.078299    3.629953    3.932826    0.240291   -0.541786    0.812433
    5.900000    3.770359    4.130287    3.472494    0.375168   -0.891324    1.010381
    6.000000    4.099705    3.143878    3.035821    0.134034   -0.499133    0.967155
    6.100000    3.731004    3.408006    3.384130    0.502305   -0.457214    0.800759
    6.200000    3.481911    3.139259    3.173842    0.323668   -0.376232    0.596178
    6.300000    3.761759    3.216500    3.584625    0.370748   -0.550842    1.154589
    6.400000    3.212489    2.734656    3.278596    0.285619   -0.263970    0.964809
    6.500000    3.703353    3.434928    3.585953    0.291069   -0.674101    0.837175
    6.600000    3.529815    3.330532    3.482762    0.072504   -0.616751    0.698910
    6.700000    3.709195    3.206708    3.552981    0.077119   -0.499752    0.543452
    6.800000    3.741558    3.744704    3.778994    0.245215   -0.759238    0.745064
    6.900000    3.205403    3.413859    3.332061    0.128330   -0.608248    0.932281
    7.000000    3.475959    3.785292    3.572861    0.346688   -0.333265    1.025500
    7.100000    3.523925    3.812299    3.557478    0.180898   -0.313043    0.807278
    7.200000    3.117589    3.772004    3.603350    0.049170   -0.444144    0.988622
    7.300000    3.418365    3.884123    3.548474    0.139640   -0.289359    0.781402
    7.400000    3.628113    4.013370    3.673569    0.123536   -0.587155    0.909217
    7.500000    3.518722    3.762657    3.805838    0.012504   -0.772147    0.898421
    7.600000    3.798427    3.949116    4.393691   -0.191078   -0.848037    1.306607
    7.700000    4.604059    4.799575    4.966931   -0.611231   -0.737388    0.840884
    7.800000    4.515483    4.813105    4.520378   -0.306885   -0.696930    1.023229
    7.900000    5.317614    4.742508    5.409304   -0.122173   -0.586354    0.212616
    8.000000    4.664847    4.487996    4.286741    0.503192   -0.294509    0.405177
    8.100000    3.823301    5.009779    4.092309    0.062272   -0.360632    0.358498
    8.200000    3.818717    4.850971    3.990820    0.242371   -0.282204    0.681915
    8.300000    3.652665    5.046981    4.270453    0.139262   -0.101380    0.292599
    8.400000    3.970299    3.956946    3.572619    0.384242   -0.294975    0.089009
    8.500000    3.165192    3.620320    3.410159    0.449124    0.034720    0.191720
    8.600000    3.296474    3.772615    3.323018    0.396413    0.032891    0.316190
    8.700000    3.380153    3.744239    3.362839    0.627720   -0.312523   -0.018070
    8.800000    3.066175    3.577600    3.398673    0.167223   -0.098792   -0.021259
    8.900000    2.872858    3.308874    3.096409    0.012360    0.240014   -0.020400
    9.000000    2.927490    3.255101    3.153302   -0.117522    0.357154   -0.171080
    9.100000    3.095433    3.212926    2.894141    0.097642    0.306364   -0.444260
    9.200000    2.861734    2.656166    2.575509   -0.120976    0.069888   -0.470340
    9.300000    2.547309    3.058037    2.571032    0.107916    0.150621   -0.149848
    9.400000    1.961524    2.200939    2.164300    0.037273    0.236826   -0.291631
    9.500000    1.731785    1.954807    1.953170    0.055909    0.276505   -0.024022
    9.600000    1.898271    1.819680    1.704906    0.235468    0.119492    0.228608
    9.700000    1.674624    1.945046    1.859388    0.011206    0.065821    0.041909
    9.800000    1.455892    1.622569    1.473115   -0.012192    0.031502    0.122927
    9.900000    1.304282    1.541014    1.318207    0.186730    0.016601    0.156324
   10.000000    1.278403    1.477960    1.236081    0.024318   -0.031319    0.155646
   10.100000    1.396989    1.639841    1.369480    0.101324   -0.100166    0.099490
   10.200000    1.396063    1.420344    1.568631    0.043618   -0.049757    0.056281
   10.300000    1.354698    1.490093    1.438419   -0.054988   -0.209513    0.138050
   10.400000    1.196885    1.335524    1.211853    0.017044   -0.129823    0.144291
   10.500000    1.363679    1.366656    1.363768   -0.077450   -0.179309    0.278211
   10.600000    1.325192    1.373348    1.412079   -0.186090   -0.114867    0.330603
   10.700000    1.196481    1.266574    1.321519   -0.102185   -0.047847    0.152380
   10.800000    1.063533    1.188919    1.237958   -0.036270    0.013849    0.054728
   10.900000    1.015936    1.099269    1.054273   -0.055955   -0.051864    0.042594
   11.000000    1.111834    1.175665    1.205442   -0.062746   -0.045924   -0.007746
   11.100000    1.181954    1.213520    1.180820   -0.065092   -0.049030    0.045358
   11.200000    1.184999    1.111648    1.200386   -0.035849    0.011032    0.038767
   11.300000    1.045718    1.158343    1.237870   -0.041698    0.026162   -0.005400
   11.400000    1.151904    1.178075    1.281111   -0.036383   -0.087274   -0.057117
   11.500000    1.147941    1.226559    1.248210   -0.050853   -0.016425    0.009501
   11.600000    1.195773    1.310507    1.363664   -0.040800   -0.079116   -0.005797
   11.700000    1.343110    1.268727    1.336185   -0.014494    0.024501   -0.076116
   12.000000    1.208791    1.266852    1.288162   -0.012375   -0.020271   -0.012143
   12.500000    1.224075    1.297186    1.249045   -0.013486    0.010982   -0.006474
   13.000000    1.101960    1.058970    1.025083   -0.050233    0.005329   -0.063572
   13.500000    1.045787    1.075238    1.027736   -0.045208   -0.021570   -0.064488
   14.000000    0.981624    0.938599    1.031051   -0.002282    0.015967    0.038576
   14.500000    0.977968    1.038711    1.027639    0.028873    0.033518   -0.050176
   15.000000    1.043146    0.976707    1.049941    0.045613    0.030457   -0.086051
   15.500000    0.966544    0.895998    0.938476    0.043707    0.043708   -0.069511
   16.000000    1.006493    0.945566    0.960747   -0.075133    0.020241   -0.125731
   16.500000    0.983321    0.926639    0.967656   -0.023532    0.008085   -0.025290
   17.000000    1.107353    0.958713    0.980274   -0.026260    0.009185   -0.105942
   17.500000    1.013981    0.868936    0.947287   -0.013259    0.017742   -0.084441
   18.000000    0.957397    0.840259    0.945861   -0.078789    0.053630   -0.072106
   18.500000    1.088589    1.024689    1.137271   -0.062117   -0.060938    0.007703
   19.000000    0.949849    0.945563    1.054858   -0.098631    0.018453    0.019138
   19.500000    0.881392    0.838881    0.897226   -0.063895   -0.022464   -0.002808
   20.000000    1.099947    1.079568    1.155679   -0.064955    0.051883   -0.023347
   20.500000    1.431551    1.268273    1.454790   -0.074909    0.056404   -0.205631
   21.000000    1.385860    1.259741    1.418212    0.061221    0.109651   -0.079458
   21.500000    1.595095    1.675211    1.510658    0.009272    0.069556   -0.112651
   22.000000    1.294254    1.211081    1.443569   -0.134749    0.026565   -0.075221
   22.500000    1.394106    1.493028    1.328960   -0.016243   -0.055306    0.060676
```

Every transition under 30 eV was moved up by the 1.105 eV that brings the gap to HSE06's, with its dipole kept, and ε₁ was found again. That takes the mean static permittivity from 4.66 to 4.07, with principal values from 3.48 to 4.48.

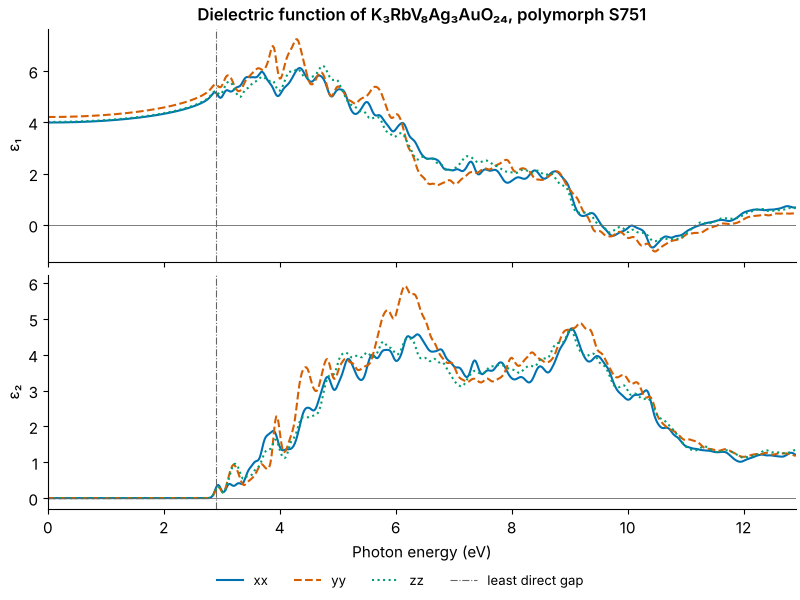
The real (top) and imaginary (bottom) diagonal parts of the dielectric tensor from independent transitions in r²SCAN+rVV10, moved up by 1.10 eV to HSE06's gap, smoothed by 0.05 eV.

The table gives the tensor that results, in the axes above, each value as a mean over 0.02 eV. The complex index is n + ik = √ε, the absorption coefficient is α = 4πk/λ, and the reflectance face on is |(√ε − 1)/(√ε + 1)|². In the table n, k and α are those of the mean of the tensor's diagonal, and R is the mean over its three principal polarisations.

| Energy (eV) | ε₁ xx | ε₁ yy | ε₁ zz | ε₁ xy | ε₁ xz | ε₁ yz | ε₂ xx | ε₂ yy | ε₂ zz | ε₂ xy | ε₂ xz | ε₂ yz | n | k | α (1/µm) | R (%) |
| --- | --- | --- | --- | --- | --- | --- | --- | --- | --- | --- | --- | --- | --- | --- | --- | --- |
| 0.0 | 3.99 | 4.21 | 4.01 | 0.14 | 0.38 | -0.31 | 0.00 | 0.00 | 0.00 | 0.00 | 0.00 | 0.00 | 2.018 | 0.000 | 0.00 | 11.3 |
| 0.5 | 4.01 | 4.23 | 4.03 | 0.15 | 0.38 | -0.31 | 0.00 | 0.00 | 0.00 | 0.00 | 0.00 | 0.00 | 2.022 | 0.000 | 0.00 | 11.4 |
| 1.0 | 4.07 | 4.29 | 4.09 | 0.15 | 0.39 | -0.32 | 0.00 | 0.00 | 0.00 | 0.00 | 0.00 | 0.00 | 2.036 | 0.000 | 0.00 | 11.6 |
| 1.5 | 4.17 | 4.40 | 4.19 | 0.16 | 0.41 | -0.34 | 0.00 | 0.00 | 0.00 | 0.00 | 0.00 | 0.00 | 2.062 | 0.000 | 0.00 | 12.0 |
| 2.0 | 4.33 | 4.58 | 4.36 | 0.17 | 0.45 | -0.38 | 0.00 | 0.00 | 0.00 | 0.00 | 0.00 | 0.00 | 2.103 | 0.000 | 0.00 | 12.6 |
| 2.1 | 4.37 | 4.63 | 4.40 | 0.17 | 0.46 | -0.39 | 0.00 | 0.00 | 0.00 | 0.00 | 0.00 | 0.00 | 2.113 | 0.000 | 0.00 | 12.7 |
| 2.2 | 4.42 | 4.68 | 4.45 | 0.17 | 0.47 | -0.40 | 0.00 | 0.00 | 0.00 | 0.00 | 0.00 | 0.00 | 2.125 | 0.000 | 0.00 | 12.9 |
| 2.3 | 4.48 | 4.74 | 4.51 | 0.18 | 0.48 | -0.41 | 0.00 | 0.00 | 0.00 | 0.00 | 0.00 | 0.00 | 2.139 | 0.000 | 0.00 | 13.1 |
| 2.4 | 4.54 | 4.81 | 4.57 | 0.18 | 0.50 | -0.43 | 0.00 | 0.00 | 0.00 | 0.00 | 0.00 | 0.00 | 2.154 | 0.000 | 0.00 | 13.3 |
| 2.5 | 4.61 | 4.88 | 4.64 | 0.19 | 0.52 | -0.45 | 0.00 | 0.00 | 0.00 | 0.00 | 0.00 | 0.00 | 2.171 | 0.000 | 0.00 | 13.6 |
| 2.6 | 4.70 | 4.98 | 4.73 | 0.20 | 0.54 | -0.47 | 0.00 | 0.00 | 0.00 | 0.00 | 0.00 | 0.00 | 2.191 | 0.000 | 0.00 | 13.9 |
| 2.7 | 4.81 | 5.09 | 4.84 | 0.22 | 0.58 | -0.49 | 0.00 | 0.00 | 0.00 | 0.00 | 0.00 | 0.00 | 2.216 | 0.000 | 0.00 | 14.2 |
| 2.8 | 4.96 | 5.25 | 5.00 | 0.25 | 0.63 | -0.51 | 0.00 | 0.00 | 0.00 | 0.00 | 0.00 | 0.00 | 2.252 | 0.000 | 0.00 | 14.7 |
| 2.9 | 5.56 | 5.78 | 5.54 | 0.48 | 0.98 | -0.35 | 0.00 | 0.00 | 0.00 | 0.00 | 0.00 | 0.00 | 2.372 | 0.000 | 0.00 | 16.4 |
| 3.0 | 4.89 | 5.31 | 5.04 | 0.10 | 0.42 | -0.92 | 0.00 | 0.00 | 0.00 | 0.00 | 0.00 | 0.00 | 2.254 | 0.000 | 0.00 | 14.7 |
| 3.1 | 5.62 | 6.31 | 5.94 | 0.44 | 0.57 | -1.38 | 0.63 | 0.60 | 0.56 | 0.33 | 0.09 | -0.37 | 2.444 | 0.122 | 3.84 | 17.4 |
| 3.2 | 5.25 | 5.77 | 5.68 | -0.06 | 0.77 | -0.99 | 0.61 | 2.49 | 2.47 | 0.49 | -0.32 | -2.35 | 2.391 | 0.388 | 12.58 | 18.4 |
| 3.3 | 5.20 | 5.00 | 4.74 | 0.04 | 0.70 | -0.10 | 0.87 | 1.27 | 1.62 | -0.22 | 0.58 | -1.07 | 2.248 | 0.279 | 9.33 | 15.7 |
| 3.4 | 5.94 | 5.71 | 5.61 | 0.11 | 0.74 | -0.42 | 0.73 | 0.50 | 0.76 | -0.30 | 0.60 | -0.42 | 2.402 | 0.138 | 4.77 | 17.1 |
| 3.5 | 5.46 | 5.70 | 5.35 | 0.07 | 0.77 | -0.60 | 0.95 | 0.46 | 0.40 | -0.21 | 0.43 | -0.10 | 2.349 | 0.128 | 4.54 | 16.3 |
| 3.6 | 5.55 | 6.11 | 5.45 | 0.23 | 0.59 | -0.67 | 1.24 | 0.57 | 0.78 | -0.40 | 0.61 | -0.40 | 2.395 | 0.180 | 6.57 | 17.1 |
| 3.7 | 6.17 | 5.71 | 5.75 | 0.50 | 0.61 | -0.28 | 1.57 | 1.24 | 1.12 | -0.04 | 0.49 | -0.69 | 2.439 | 0.269 | 10.09 | 18.0 |
| 3.8 | 5.98 | 6.38 | 5.69 | 0.46 | 0.48 | -0.43 | 1.70 | 1.05 | 1.45 | 0.34 | 0.26 | -0.71 | 2.470 | 0.283 | 10.92 | 18.5 |
| 3.9 | 5.92 | 8.45 | 6.50 | 0.48 | 0.54 | -1.33 | 2.54 | 1.58 | 1.83 | 0.38 | 0.06 | -0.85 | 2.664 | 0.372 | 14.70 | 21.2 |
| 4.0 | 4.93 | 5.01 | 5.26 | 0.02 | 0.48 | 0.42 | 1.46 | 1.57 | 1.34 | -0.06 | 0.36 | -0.41 | 2.273 | 0.320 | 12.99 | 16.0 |
| 4.1 | 5.42 | 6.59 | 5.78 | 0.26 | 0.45 | -0.24 | 1.85 | 1.24 | 1.22 | -0.37 | 0.61 | -0.48 | 2.453 | 0.293 | 12.18 | 18.4 |
| 4.2 | 5.42 | 6.67 | 5.80 | 0.49 | 0.27 | -0.27 | 1.45 | 2.10 | 2.31 | -0.07 | 0.40 | -0.27 | 2.473 | 0.395 | 16.80 | 19.0 |
| 4.3 | 6.29 | 8.29 | 6.74 | 0.35 | 0.60 | -1.29 | 1.63 | 3.04 | 1.57 | 0.50 | 0.22 | -0.86 | 2.694 | 0.385 | 16.80 | 21.5 |
| 4.4 | 6.16 | 6.11 | 5.85 | 0.24 | 0.54 | 0.15 | 2.88 | 4.16 | 2.55 | -0.59 | 0.55 | -1.42 | 2.537 | 0.630 | 28.08 | 21.7 |
| 4.5 | 5.76 | 5.09 | 5.70 | 0.29 | 0.61 | 0.29 | 2.14 | 3.47 | 2.01 | 0.30 | -0.04 | -0.86 | 2.407 | 0.528 | 24.07 | 19.4 |
| 4.6 | 5.82 | 5.46 | 5.91 | 0.27 | 0.62 | 0.30 | 2.71 | 3.41 | 2.82 | 0.09 | 0.44 | -1.02 | 2.468 | 0.604 | 28.15 | 20.5 |
| 4.7 | 5.83 | 6.05 | 6.10 | 0.18 | 0.63 | 0.59 | 2.88 | 3.52 | 2.56 | -0.21 | 0.60 | -0.34 | 2.519 | 0.592 | 28.22 | 20.9 |
| 4.8 | 5.70 | 6.17 | 6.02 | 0.64 | 0.51 | 0.11 | 3.69 | 4.01 | 3.38 | 0.08 | 0.66 | -0.05 | 2.548 | 0.725 | 35.26 | 22.2 |
| 4.9 | 4.67 | 4.85 | 5.31 | 0.78 | 0.12 | 0.22 | 3.04 | 3.39 | 3.31 | 0.00 | 0.34 | 0.09 | 2.331 | 0.697 | 34.59 | 19.5 |
| 5.0 | 5.73 | 6.10 | 6.17 | 0.67 | 0.51 | -0.16 | 3.11 | 3.29 | 3.62 | 0.03 | 0.10 | -0.31 | 2.536 | 0.658 | 33.35 | 21.6 |
| 5.1 | 5.80 | 5.73 | 5.45 | 0.70 | 0.28 | 0.08 | 3.53 | 3.70 | 4.01 | 0.06 | 0.35 | -0.51 | 2.495 | 0.751 | 38.82 | 21.9 |
| 5.2 | 4.59 | 4.73 | 4.42 | 0.54 | 0.20 | 0.08 | 3.76 | 3.06 | 3.69 | 0.08 | -0.12 | -0.31 | 2.274 | 0.770 | 40.60 | 19.6 |
| 5.3 | 4.34 | 4.49 | 4.63 | 0.44 | 0.57 | -0.02 | 3.79 | 3.70 | 4.08 | 0.09 | 0.44 | -0.19 | 2.280 | 0.845 | 45.41 | 20.5 |
| 5.4 | 4.30 | 4.62 | 3.99 | 0.78 | 0.66 | -0.26 | 3.67 | 3.91 | 4.03 | 0.63 | 0.49 | 0.21 | 2.246 | 0.861 | 47.12 | 20.2 |
| 5.5 | 5.00 | 4.91 | 4.36 | 0.49 | 0.96 | -0.09 | 3.65 | 3.76 | 4.44 | 0.10 | 0.53 | 0.16 | 2.338 | 0.845 | 47.10 | 21.1 |
| 5.6 | 4.34 | 5.33 | 4.16 | 0.50 | 0.76 | -0.53 | 4.29 | 4.03 | 3.98 | 0.48 | 0.48 | 0.08 | 2.322 | 0.883 | 50.13 | 21.4 |
| 5.7 | 4.30 | 5.22 | 4.10 | 0.21 | 0.76 | -0.62 | 3.55 | 4.18 | 3.66 | 0.43 | 0.79 | -0.36 | 2.287 | 0.830 | 47.96 | 20.1 |
| 5.8 | 4.09 | 5.17 | 3.78 | 0.77 | -0.21 | -0.24 | 4.31 | 5.37 | 4.74 | 0.03 | 1.13 | -0.70 | 2.327 | 1.033 | 60.73 | 23.3 |
| 5.9 | 3.82 | 4.25 | 3.89 | 0.55 | 0.40 | -0.37 | 3.71 | 4.70 | 3.55 | 0.74 | 0.41 | -0.14 | 2.194 | 0.909 | 54.33 | 20.2 |
| 6.0 | 3.82 | 5.00 | 3.70 | 0.68 | 0.51 | -0.45 | 3.53 | 5.01 | 3.81 | 0.66 | 0.48 | -0.29 | 2.240 | 0.919 | 55.86 | 20.7 |
| 6.1 | 4.06 | 4.34 | 3.85 | 0.82 | 0.63 | -0.32 | 3.60 | 5.67 | 3.69 | 1.48 | 0.55 | -0.16 | 2.239 | 0.965 | 59.66 | 21.0 |
| 6.2 | 4.08 | 3.45 | 3.41 | -0.04 | 0.70 | -0.20 | 5.01 | 5.79 | 4.53 | 1.62 | 1.26 | -0.16 | 2.228 | 1.147 | 72.07 | 23.5 |
| 6.3 | 3.27 | 2.75 | 2.51 | -0.32 | 0.23 | -0.54 | 4.72 | 5.92 | 4.88 | 1.01 | 1.15 | -0.99 | 2.091 | 1.237 | 78.99 | 24.0 |
| 6.4 | 2.89 | 1.85 | 2.44 | -0.33 | 0.24 | -0.13 | 4.75 | 5.11 | 3.60 | 1.03 | 0.85 | -0.21 | 1.934 | 1.160 | 75.26 | 22.0 |
| 6.5 | 2.51 | 1.94 | 2.61 | -0.69 | 0.15 | -0.14 | 4.37 | 4.98 | 3.94 | 0.86 | 0.93 | -0.49 | 1.919 | 1.154 | 76.05 | 22.1 |
| 6.6 | 2.54 | 1.55 | 2.72 | -0.66 | 0.14 | -0.27 | 4.13 | 4.17 | 3.57 | 0.27 | 0.96 | -0.49 | 1.848 | 1.070 | 71.58 | 20.4 |
| 6.7 | 2.42 | 1.30 | 2.23 | -0.47 | 0.18 | 0.22 | 4.19 | 4.33 | 4.07 | 0.31 | 0.96 | -0.59 | 1.821 | 1.153 | 78.26 | 21.7 |
| 6.8 | 2.30 | 1.77 | 2.57 | -0.27 | 0.05 | -0.12 | 4.18 | 3.90 | 4.10 | 0.20 | 1.07 | -0.73 | 1.849 | 1.098 | 75.69 | 20.4 |
| 6.9 | 2.45 | 1.90 | 2.40 | -0.18 | -0.03 | -0.11 | 3.85 | 3.59 | 3.66 | 0.24 | 0.78 | -0.57 | 1.814 | 1.020 | 71.30 | 18.9 |
| 7.0 | 2.06 | 1.52 | 2.15 | -0.16 | 0.17 | -0.05 | 3.63 | 3.94 | 3.32 | 0.29 | 0.87 | -0.81 | 1.734 | 1.047 | 74.31 | 18.8 |
| 7.1 | 2.31 | 1.71 | 2.41 | -0.22 | 0.07 | 0.10 | 3.92 | 3.24 | 3.07 | 0.21 | 0.92 | -0.53 | 1.757 | 0.970 | 69.81 | 17.7 |
| 7.2 | 2.09 | 1.73 | 2.87 | -0.25 | -0.20 | 0.04 | 3.65 | 3.40 | 3.30 | 0.49 | 0.80 | -0.48 | 1.780 | 0.969 | 70.69 | 18.0 |
| 7.3 | 2.63 | 2.00 | 2.60 | -0.33 | 0.12 | -0.01 | 3.46 | 3.23 | 3.28 | 0.33 | 0.66 | -0.42 | 1.805 | 0.921 | 68.14 | 17.2 |
| 7.4 | 1.81 | 2.00 | 2.45 | -0.34 | 0.00 | 0.11 | 3.79 | 3.19 | 3.48 | 0.37 | 1.03 | -0.51 | 1.754 | 0.994 | 74.56 | 18.1 |
| 7.5 | 2.15 | 2.17 | 2.43 | -0.18 | -0.16 | 0.14 | 3.25 | 2.86 | 3.32 | 0.24 | 0.95 | -0.33 | 1.749 | 0.899 | 68.37 | 16.4 |
| 7.6 | 2.16 | 2.12 | 2.65 | -0.35 | -0.02 | -0.12 | 3.62 | 3.37 | 3.53 | 0.28 | 0.77 | -0.60 | 1.804 | 0.972 | 74.84 | 18.1 |
| 7.7 | 2.23 | 2.33 | 2.30 | -0.35 | -0.37 | 0.11 | 3.63 | 3.31 | 3.59 | 0.09 | 0.81 | -0.64 | 1.799 | 0.975 | 76.08 | 18.3 |
| 7.8 | 2.05 | 2.35 | 2.29 | -0.19 | -0.23 | -0.01 | 3.82 | 3.27 | 3.60 | 0.12 | 0.55 | -0.49 | 1.794 | 0.993 | 78.51 | 18.4 |
| 7.9 | 1.59 | 2.53 | 2.06 | -0.20 | 0.11 | 0.12 | 3.75 | 3.61 | 3.73 | 0.16 | 0.75 | -0.71 | 1.773 | 1.042 | 83.43 | 19.1 |
| 8.0 | 1.63 | 1.97 | 1.89 | -0.25 | -0.11 | 0.42 | 3.31 | 3.93 | 3.54 | 0.11 | 0.97 | -0.83 | 1.712 | 1.049 | 85.08 | 18.9 |
| 8.1 | 2.01 | 2.22 | 1.95 | -0.15 | -0.19 | 0.40 | 3.36 | 3.60 | 3.51 | 0.26 | 0.99 | -0.33 | 1.748 | 0.998 | 81.95 | 18.2 |
| 8.2 | 1.76 | 2.33 | 2.16 | -0.29 | -0.45 | 0.06 | 3.50 | 3.81 | 3.67 | 0.13 | 0.86 | -0.32 | 1.774 | 1.032 | 85.76 | 19.2 |
| 8.3 | 1.89 | 2.27 | 2.18 | -0.29 | -0.20 | 0.22 | 3.16 | 3.79 | 3.65 | 0.04 | 0.96 | -0.47 | 1.765 | 1.001 | 84.20 | 18.3 |
| 8.4 | 2.18 | 1.55 | 2.03 | -0.19 | -0.25 | 0.29 | 3.43 | 3.99 | 3.56 | 0.14 | 0.74 | -0.33 | 1.740 | 1.052 | 89.59 | 19.4 |
| 8.5 | 1.77 | 1.66 | 1.96 | -0.31 | -0.36 | 0.23 | 3.74 | 4.03 | 3.91 | 0.11 | 0.93 | -0.55 | 1.744 | 1.117 | 96.19 | 20.6 |
| 8.6 | 1.64 | 1.87 | 1.79 | -0.38 | -0.36 | 0.02 | 3.50 | 3.71 | 3.85 | 0.01 | 0.89 | -0.75 | 1.711 | 1.077 | 93.88 | 19.5 |
| 8.7 | 2.15 | 2.07 | 2.19 | -0.24 | -0.31 | 0.37 | 3.73 | 3.94 | 4.33 | -0.20 | 1.29 | -0.87 | 1.826 | 1.095 | 96.55 | 20.4 |
| 8.8 | 2.21 | 2.22 | 1.68 | -0.19 | -0.87 | 0.49 | 4.29 | 4.54 | 4.63 | -0.46 | 0.96 | -0.75 | 1.866 | 1.202 | 107.19 | 23.0 |
| 8.9 | 1.80 | 1.76 | 1.53 | 0.00 | -0.95 | 0.69 | 4.36 | 4.78 | 4.36 | -0.30 | 0.84 | -0.52 | 1.804 | 1.247 | 112.51 | 23.8 |
| 9.0 | 1.80 | 1.57 | 1.44 | 0.42 | -1.03 | 0.50 | 4.92 | 4.65 | 5.08 | -0.11 | 0.37 | -0.41 | 1.836 | 1.330 | 121.33 | 25.7 |
| 9.1 | 0.75 | 1.20 | 0.56 | 0.13 | -0.90 | 0.64 | 4.67 | 4.56 | 4.35 | 0.37 | 0.46 | -0.30 | 1.649 | 1.372 | 126.56 | 26.4 |
| 9.2 | 0.30 | 0.66 | 0.53 | -0.07 | -0.96 | 0.41 | 3.94 | 4.99 | 4.10 | 0.04 | 0.29 | -0.32 | 1.561 | 1.392 | 129.78 | 27.0 |
| 9.3 | 0.29 | 0.41 | 0.49 | 0.09 | -0.79 | 0.57 | 3.86 | 4.83 | 4.01 | 0.23 | 0.63 | -0.30 | 1.524 | 1.389 | 130.88 | 26.6 |
| 9.4 | 0.47 | -0.23 | 0.48 | 0.12 | -1.02 | 0.63 | 3.62 | 4.75 | 4.04 | 0.15 | 0.33 | -0.15 | 1.480 | 1.398 | 133.17 | 27.5 |
| 9.5 | 0.25 | -0.08 | 0.04 | 0.35 | -0.82 | 0.52 | 3.89 | 3.90 | 3.58 | 0.38 | 0.09 | -0.27 | 1.390 | 1.364 | 131.30 | 27.2 |
| 9.6 | -0.23 | -0.49 | -0.11 | -0.03 | -0.81 | 0.61 | 3.41 | 3.83 | 3.57 | 0.51 | 0.13 | 0.03 | 1.292 | 1.395 | 135.69 | 28.9 |
| 9.7 | -0.54 | -0.44 | -0.38 | -0.27 | -0.62 | 0.60 | 3.44 | 3.79 | 3.34 | 0.47 | 0.33 | 0.02 | 1.244 | 1.415 | 139.15 | 29.4 |
| 9.8 | -0.42 | -0.30 | -0.07 | -0.29 | -0.74 | 0.45 | 3.24 | 3.56 | 3.25 | 0.54 | -0.01 | -0.28 | 1.244 | 1.346 | 133.71 | 27.7 |
| 9.9 | -0.26 | -0.23 | 0.07 | -0.49 | -0.63 | 0.61 | 3.02 | 3.54 | 3.26 | 0.24 | 0.00 | -0.15 | 1.251 | 1.307 | 131.11 | 26.9 |
| 10.0 | -0.19 | -0.65 | -0.49 | -0.68 | -0.79 | 0.78 | 2.86 | 3.40 | 3.16 | 0.09 | -0.01 | 0.20 | 1.168 | 1.345 | 136.32 | 29.8 |
| 10.1 | -0.01 | -0.36 | -0.02 | -0.49 | -0.69 | 0.57 | 3.08 | 3.27 | 3.19 | -0.12 | -0.31 | 0.41 | 1.236 | 1.287 | 131.72 | 27.5 |
| 10.2 | -0.10 | -0.80 | -0.24 | -0.27 | -0.70 | 0.18 | 3.04 | 3.27 | 2.86 | 0.05 | -0.38 | 0.31 | 1.162 | 1.316 | 136.05 | 28.7 |
| 10.3 | -0.24 | -0.73 | -0.16 | -0.37 | -0.60 | 0.21 | 3.00 | 2.68 | 2.59 | -0.14 | -0.57 | 0.16 | 1.097 | 1.256 | 131.12 | 28.4 |
| 10.4 | -1.01 | -0.86 | -0.56 | -0.15 | 0.00 | 0.19 | 2.52 | 3.04 | 2.54 | 0.06 | -0.23 | 0.29 | 1.001 | 1.347 | 142.00 | 31.5 |
| 10.5 | -0.73 | -0.98 | -0.62 | -0.07 | -0.07 | 0.06 | 2.01 | 2.22 | 2.19 | 0.04 | -0.25 | 0.19 | 0.865 | 1.236 | 131.58 | 31.2 |
| 10.6 | -0.48 | -0.81 | -0.52 | -0.16 | -0.13 | 0.05 | 1.76 | 1.98 | 2.01 | 0.04 | -0.07 | 0.25 | 0.838 | 1.143 | 122.75 | 28.5 |
| 10.7 | -0.39 | -0.64 | -0.56 | -0.07 | 0.10 | 0.03 | 1.89 | 1.82 | 1.79 | 0.17 | 0.12 | 0.10 | 0.830 | 1.104 | 119.68 | 27.4 |
| 10.8 | -0.40 | -0.59 | -0.50 | -0.23 | -0.08 | 0.12 | 1.64 | 1.92 | 1.84 | 0.02 | 0.06 | 0.04 | 0.828 | 1.086 | 118.88 | 26.7 |
| 10.9 | -0.45 | -0.64 | -0.56 | -0.05 | 0.02 | 0.01 | 1.55 | 1.72 | 1.59 | -0.02 | 0.07 | 0.03 | 0.762 | 1.063 | 117.49 | 28.0 |
| 11.0 | -0.33 | -0.38 | -0.40 | -0.07 | -0.06 | -0.01 | 1.37 | 1.57 | 1.37 | 0.17 | 0.12 | 0.02 | 0.746 | 0.962 | 107.29 | 24.9 |
| 11.1 | -0.21 | -0.39 | -0.21 | -0.22 | -0.12 | -0.05 | 1.35 | 1.57 | 1.29 | 0.03 | 0.15 | -0.02 | 0.761 | 0.922 | 103.75 | 22.9 |
| 11.2 | -0.11 | -0.35 | -0.01 | -0.18 | -0.13 | 0.09 | 1.45 | 1.66 | 1.38 | 0.11 | 0.09 | -0.12 | 0.821 | 0.911 | 103.46 | 20.6 |
| 11.3 | 0.05 | -0.26 | 0.17 | -0.29 | -0.09 | 0.07 | 1.39 | 1.40 | 1.54 | 0.05 | 0.07 | -0.06 | 0.845 | 0.854 | 97.79 | 18.7 |
| 11.4 | 0.14 | -0.07 | 0.08 | -0.24 | -0.15 | 0.04 | 1.35 | 1.45 | 1.41 | -0.05 | 0.16 | -0.19 | 0.852 | 0.823 | 95.10 | 17.3 |
| 11.5 | 0.17 | 0.02 | 0.14 | -0.19 | -0.25 | 0.14 | 1.23 | 1.33 | 1.26 | -0.02 | 0.17 | -0.16 | 0.831 | 0.763 | 88.99 | 15.8 |
| 11.6 | 0.26 | 0.15 | 0.34 | -0.19 | -0.11 | 0.17 | 1.34 | 1.32 | 1.33 | -0.08 | 0.26 | -0.16 | 0.895 | 0.743 | 87.38 | 13.9 |
| 11.7 | 0.10 | 0.01 | 0.23 | -0.09 | -0.39 | 0.27 | 1.35 | 1.39 | 1.40 | -0.19 | 0.33 | -0.13 | 0.865 | 0.797 | 94.48 | 16.3 |
| 11.8 | 0.20 | 0.08 | 0.27 | -0.15 | -0.37 | 0.17 | 1.12 | 1.25 | 1.28 | -0.08 | 0.12 | -0.03 | 0.840 | 0.725 | 86.73 | 15.1 |
| 11.9 | 0.31 | 0.09 | 0.30 | -0.08 | -0.31 | 0.18 | 1.05 | 1.19 | 1.22 | -0.03 | 0.05 | 0.01 | 0.838 | 0.686 | 82.68 | 13.8 |
| 12.0 | 0.52 | 0.24 | 0.42 | -0.13 | -0.29 | 0.12 | 1.02 | 1.11 | 1.07 | -0.05 | 0.04 | -0.04 | 0.875 | 0.611 | 74.31 | 10.9 |
| 12.1 | 0.55 | 0.34 | 0.52 | -0.08 | -0.28 | 0.14 | 1.11 | 1.18 | 1.18 | -0.06 | -0.01 | -0.04 | 0.928 | 0.624 | 76.55 | 10.3 |
| 12.2 | 0.62 | 0.40 | 0.62 | -0.10 | -0.28 | 0.13 | 1.16 | 1.19 | 1.15 | -0.07 | 0.05 | -0.04 | 0.959 | 0.609 | 75.32 | 9.5 |
| 12.3 | 0.61 | 0.36 | 0.62 | -0.10 | -0.29 | 0.19 | 1.20 | 1.14 | 1.22 | -0.04 | 0.03 | 0.00 | 0.957 | 0.622 | 77.51 | 10.1 |
| 12.4 | 0.57 | 0.32 | 0.47 | -0.04 | -0.29 | 0.22 | 1.10 | 1.26 | 1.33 | -0.04 | 0.00 | -0.03 | 0.938 | 0.654 | 82.15 | 11.0 |
| 12.5 | 0.56 | 0.41 | 0.54 | -0.10 | -0.31 | 0.15 | 1.15 | 1.16 | 1.26 | -0.03 | -0.04 | -0.09 | 0.948 | 0.628 | 79.58 | 10.2 |
| 12.6 | 0.62 | 0.43 | 0.58 | -0.08 | -0.22 | 0.20 | 1.17 | 1.26 | 1.27 | -0.05 | 0.01 | -0.04 | 0.972 | 0.635 | 81.05 | 9.9 |
| 12.7 | 0.73 | 0.50 | 0.61 | -0.05 | -0.27 | 0.12 | 1.17 | 1.28 | 1.32 | -0.06 | -0.01 | -0.05 | 1.004 | 0.626 | 80.64 | 9.4 |
| 12.8 | 0.77 | 0.47 | 0.70 | -0.04 | -0.30 | 0.17 | 1.32 | 1.24 | 1.31 | -0.02 | -0.07 | 0.00 | 1.023 | 0.631 | 81.81 | 9.6 |
| 12.9 | 0.71 | 0.47 | 0.65 | -0.06 | -0.22 | 0.18 | 1.17 | 1.15 | 1.34 | -0.04 | -0.07 | -0.03 | 0.992 | 0.614 | 80.31 | 9.2 |
| 13.0 | 0.65 | 0.59 | 0.59 | -0.01 | -0.23 | 0.19 | 1.26 | 1.17 | 1.27 | -0.04 | -0.03 | 0.00 | 0.998 | 0.619 | 81.63 | 9.2 |
| 13.5 | 0.53 | 0.48 | 0.55 | -0.04 | -0.23 | 0.18 | 1.26 | 1.28 | 1.24 | 0.00 | -0.01 | 0.00 | 0.969 | 0.650 | 88.99 | 10.3 |
| 14.0 | 0.61 | 0.46 | 0.55 | -0.09 | -0.16 | 0.09 | 1.17 | 1.14 | 1.14 | -0.03 | -0.12 | 0.02 | 0.953 | 0.604 | 85.65 | 9.1 |
| 14.5 | 0.59 | 0.55 | 0.65 | -0.04 | -0.13 | 0.13 | 1.09 | 1.10 | 1.14 | -0.06 | -0.09 | 0.03 | 0.963 | 0.577 | 84.79 | 8.2 |
| 15.0 | 0.68 | 0.55 | 0.73 | -0.04 | -0.11 | 0.11 | 0.99 | 1.00 | 1.00 | -0.02 | -0.03 | 0.04 | 0.961 | 0.518 | 78.74 | 6.8 |
| 15.5 | 0.81 | 0.66 | 0.78 | -0.01 | -0.15 | 0.08 | 0.99 | 1.05 | 1.03 | -0.01 | -0.03 | 0.07 | 1.004 | 0.509 | 79.94 | 6.2 |
| 16.0 | 0.84 | 0.66 | 0.79 | -0.06 | -0.14 | 0.06 | 0.97 | 0.96 | 1.03 | 0.05 | -0.05 | 0.00 | 1.003 | 0.491 | 79.66 | 5.8 |
| 16.5 | 0.77 | 0.68 | 0.79 | -0.10 | -0.14 | 0.08 | 1.01 | 0.97 | 1.01 | 0.01 | -0.02 | 0.08 | 0.999 | 0.499 | 83.45 | 6.1 |
| 17.0 | 0.90 | 0.75 | 0.73 | -0.13 | -0.13 | 0.05 | 1.00 | 0.95 | 0.96 | -0.09 | -0.05 | 0.01 | 1.011 | 0.479 | 82.57 | 5.6 |
| 17.5 | 0.81 | 0.73 | 0.80 | -0.08 | -0.06 | 0.06 | 1.03 | 0.92 | 0.89 | -0.04 | -0.10 | -0.01 | 1.002 | 0.473 | 83.82 | 5.3 |
| 18.0 | 0.83 | 0.74 | 0.82 | -0.07 | -0.15 | 0.06 | 1.01 | 1.03 | 0.97 | -0.01 | -0.11 | 0.02 | 1.018 | 0.492 | 89.76 | 5.8 |
| 18.5 | 0.83 | 0.77 | 0.89 | -0.11 | -0.06 | 0.07 | 1.04 | 0.84 | 0.97 | -0.04 | -0.10 | 0.05 | 1.023 | 0.465 | 87.23 | 5.1 |
| 19.0 | 0.90 | 0.89 | 0.93 | -0.11 | -0.02 | 0.06 | 1.00 | 0.97 | 1.01 | -0.05 | -0.11 | 0.09 | 1.062 | 0.467 | 89.93 | 5.0 |
| 19.5 | 0.90 | 0.79 | 0.89 | -0.13 | 0.01 | -0.04 | 1.29 | 1.09 | 1.22 | -0.21 | -0.06 | 0.04 | 1.080 | 0.554 | 109.57 | 6.8 |
| 20.0 | 0.80 | 0.83 | 0.78 | -0.07 | -0.01 | 0.05 | 0.99 | 0.91 | 1.15 | -0.08 | 0.04 | 0.02 | 1.025 | 0.498 | 100.90 | 5.7 |
| 20.5 | 0.75 | 0.77 | 0.77 | 0.07 | -0.04 | 0.02 | 1.01 | 0.87 | 0.89 | -0.07 | 0.01 | 0.00 | 0.989 | 0.465 | 96.70 | 5.2 |
| 21.0 | 0.90 | 0.92 | 0.89 | 0.00 | -0.07 | 0.02 | 1.06 | 1.01 | 1.06 | -0.08 | -0.07 | 0.09 | 1.068 | 0.489 | 104.18 | 5.4 |
| 21.5 | 1.10 | 1.07 | 1.04 | 0.03 | -0.14 | 0.11 | 1.23 | 1.11 | 1.18 | -0.03 | -0.11 | 0.05 | 1.154 | 0.509 | 111.02 | 5.9 |
| 22.0 | 0.69 | 0.86 | 0.86 | 0.03 | 0.08 | 0.01 | 1.42 | 1.37 | 1.53 | -0.05 | -0.17 | 0.21 | 1.107 | 0.650 | 144.92 | 8.9 |
| 22.5 | 0.65 | 0.80 | 0.72 | -0.03 | -0.03 | -0.06 | 1.79 | 1.65 | 1.57 | -0.07 | 0.00 | 0.04 | 1.128 | 0.741 | 168.90 | 11.1 |
| 23.0 | 0.24 | 0.27 | 0.41 | 0.01 | 0.18 | -0.03 | 1.43 | 1.29 | 1.38 | -0.10 | -0.07 | 0.02 | 0.926 | 0.740 | 172.54 | 13.1 |
| 23.5 | 0.13 | 0.51 | 0.24 | 0.27 | 0.11 | -0.09 | 1.59 | 1.57 | 1.60 | -0.02 | 0.08 | 0.00 | 0.976 | 0.811 | 193.19 | 15.0 |

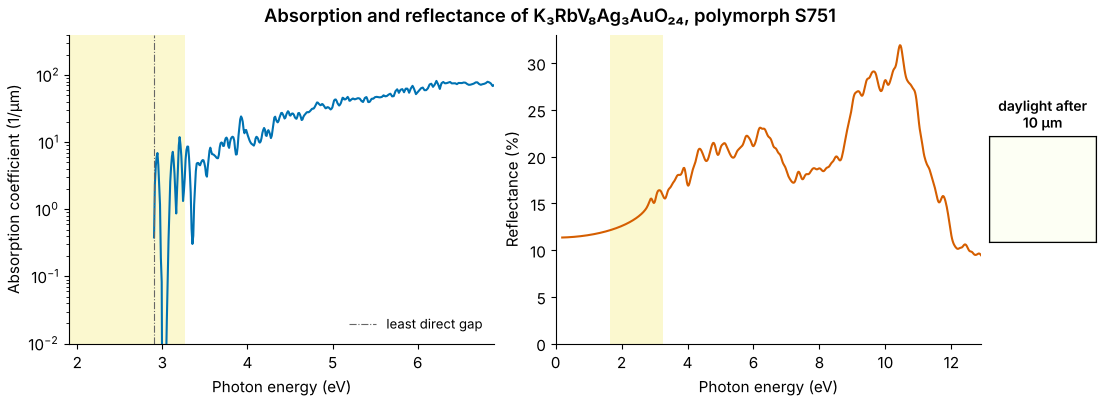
The absorption coefficient of the mean permittivity (left), and the reflectance face on as a mean over polarisations, smoothed by 0.05 eV (middle), moved up by 1.10 eV to HSE06's gap. Yellow marks the visible range. The square is the colour of daylight after 10 µm of the crystal, with no loss to reflection.

Daylight that has passed 10 µm of the crystal has the CIELAB coordinates L* 100, a* -3, b* 6, which is pale yellow-green. With no shift it has L* 26, a* 43, b* 45, which is dark red. Daylight and the eye are the CIE's standards, D65 and the observer of 1931.

These are the most prominent peaks of the mean ε₂ between bands below 13 eV, after smoothing by 0.1 eV. The shares are those of the transitions within 0.25 eV of each, by the shells on which they start and end.

| Energy (eV) | ε₂ | Largest shares |
| --- | --- | --- |
| 6.24 | 4.83 | O p → V d 40%, Ag d → V d 19% and O p → O p 11% |
| 9.02 | 4.59 | O p → V d 41%, O p → O p 15% and V d → V d 11% |

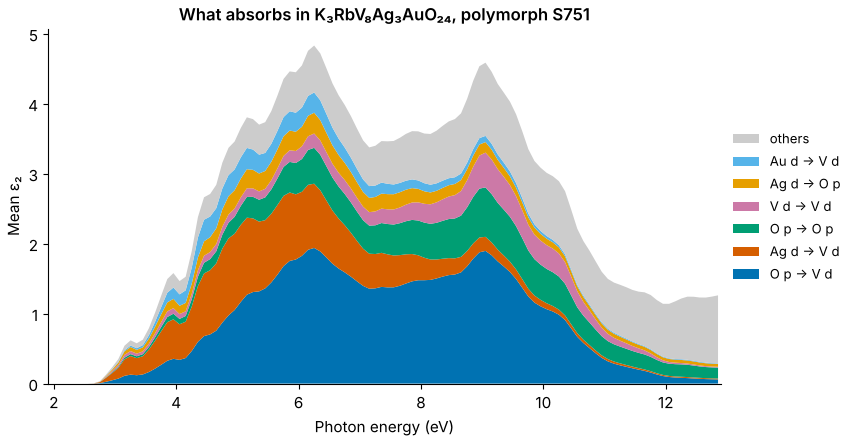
The mean ε₂, moved up by 1.10 eV to HSE06's gap, smoothed by 0.1 eV and split by the shells on which its transitions start and end. The shares are those at the coarser mesh's points, by the states' weights in the atoms' spheres.

#### Energy loss and films

A fast electron loses energy in proportion to −Im(1/ε), which peaks at a plasmon, where ε₁ passes through zero. A peak at which ε₁ stays far from zero comes from transitions between bands, and the main plasmon can lie above the range shown. Local fields, which are left out, move such peaks, and transitions above 30 eV count here only by their static part.

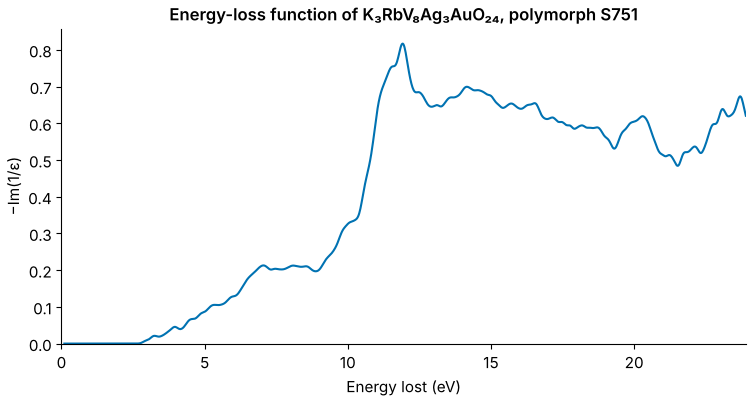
The loss function of the mean permittivity, as fast electrons would see it at small angles, moved up by 1.10 eV to HSE06's gap, smoothed by 0.1 eV.

| Peak (eV) | −Im(1/ε) | ε₁ there | ε₂ there |
| --- | --- | --- | --- |
| 11.92 | 0.82 | 0.24 | 1.13 |
| 20.30 | 0.62 | 0.74 | 0.92 |

A free-standing film of thickness d passes the share |(1 − r²) e^(iδ) / (1 − r² e^(2iδ))|² of the light, with r = (√ε − 1)/(√ε + 1) and δ = 2π √ε d/λ. The table gives it in %, for the mean permittivity.

| Wavelength (nm) | 50 nm | 200 nm | 1000 nm |
| --- | --- | --- | --- |
| 193 | 1.9 | 0.0 | 0.0 |
| 248 | 13.3 | 0.1 | 0.0 |
| 355 | 48.8 | 24.7 | 0.5 |
| 405 | 53.3 | 58.6 | 53.5 |
| 486 | 58.0 | 78.9 | 99.6 |
| 589 | 64.5 | 60.7 | 84.0 |
| 656 | 68.4 | 72.6 | 64.1 |
| 1064 | 83.7 | 78.9 | 87.8 |
| 1550 | 91.4 | 63.0 | 66.1 |
| 2500 | 96.4 | 70.3 | 66.4 |

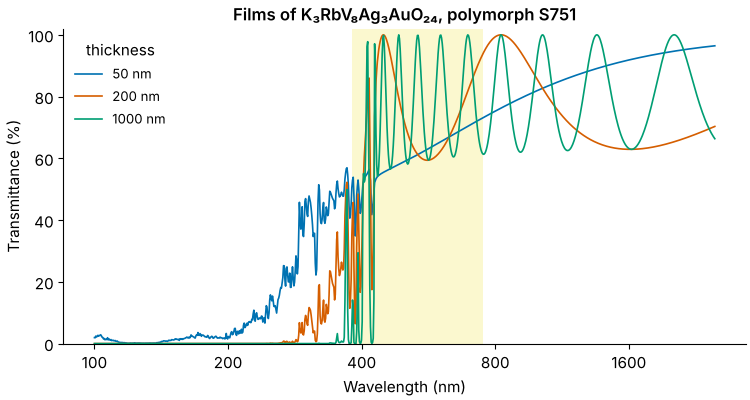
The transmittance of free-standing films of fine grains, with their interference fringes, moved up by 1.10 eV to HSE06's gap. Yellow marks the visible range.

#### Refractive index

Under the gap the principal indices are the roots of the tensor's eigenvalues, and the birefringence is the greatest less the least. The lattice's part, which lowers the index in the infrared, is left out.

| Wavelength (nm) | Least | Middle | Greatest | Mean | Birefringence |
| --- | --- | --- | --- | --- | --- |
| 486 | 1.981 | 2.235 | 2.313 | 2.176 | 0.332 |
| 589 | 1.936 | 2.164 | 2.231 | 2.110 | 0.295 |
| 656 | 1.920 | 2.141 | 2.204 | 2.088 | 0.284 |
| 1064 | 1.885 | 2.090 | 2.146 | 2.040 | 0.261 |
| 1550 | 1.875 | 2.075 | 2.130 | 2.027 | 0.255 |
| 2500 | 1.869 | 2.068 | 2.121 | 2.019 | 0.252 |
| 5000 | 1.867 | 2.064 | 2.117 | 2.016 | 0.250 |

The Abbe number is (n₅₈₉ − 1)/(n₄₈₆ − n₆₅₆) = 1.1103/0.08803 = 13. Infrared phonons and excitons, which are missing, would both lower it.

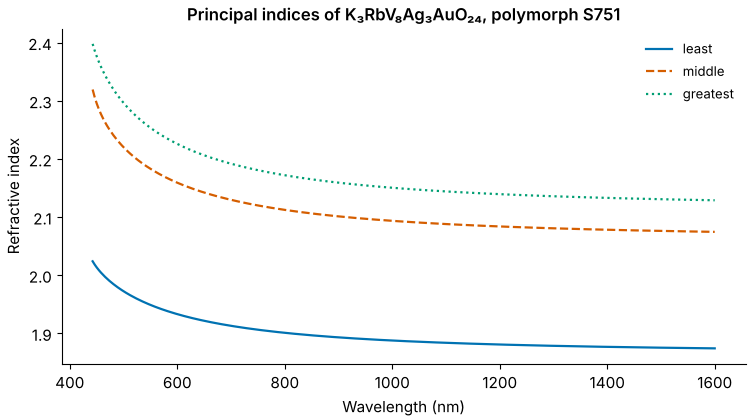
The three principal refractive indices where the crystal doesn't absorb by direct transitions, moved up by 1.10 eV to HSE06's gap. The lattice's part is left out.

Up to 2.18 eV the mean permittivity fits Sellmeier's form n² = 2.5488 + 1.5234 λ²/(λ² − 0.07168), with λ in µm, and misses by 2.7e-04 as a root mean square. From it come the group index, n − λ dn/dλ, and the dispersion of the group velocity, λ³/(2πc²) d²n/dλ². The lattice's part, which turns the dispersion negative in the infrared, is left out.

| Wavelength (nm) | Index | Group index | Dispersion (fs²/mm) |
| --- | --- | --- | --- |
| 589 | 2.114 | 2.351 | 970 |
| 656 | 2.092 | 2.267 | 754 |
| 1064 | 2.043 | 2.097 | 329 |
| 1550 | 2.030 | 2.053 | 203 |
| 2500 | 2.022 | 2.031 | 119 |

#### Excitons

The gap is indirect, so this is the exciton between the two band edges, and not the one that light makes directly. The band structure's run gave the edges' curvatures along x, y and z, as inverse masses in units of the free electron's: 0.168, 0.084, 0.105 for holes and 0.136, 0.210, 0.136 for electrons. Their means are 0.119 and 0.161, so the reduced mass is μ = 1/(0.119 + 0.161) = 3.576. With the electronic permittivity ε = 4.07, the hydrogen model binds an exciton by 13.606 eV × μ/ε² = 2934 meV, at a radius of 0.529 Å × ε/μ = 0.6 Å. That radius is under 8 Å, the least at which the model is trusted here, so the number only says that the exciton is tightly bound.

#### As a solar absorber

A film of thickness d with a mirror behind it absorbs the share 1 − exp(−2αd) of each energy in the standard spectrum AM1.5G (ASTM G173, 1000 W/m²), which gives its short-circuit current J. Its dark current is taken as the emission of a perfect absorber with its gap of 2.8793 eV, without spin–orbit coupling, at 300 K: J₀ = 2πq (kT)³ (x² + 2x + 2) exp(−x)/(h³c²) = 1.47e-42 mA/cm², with q the electron's charge and x the gap over kT. So a weak edge lowers the current, and isn't allowed to raise the open-circuit voltage, V = kT ln(J/J₀ + 1)/q. The efficiency is the greatest power on the diode's curve, J × V × the fill factor, over the sunlight's. All the sunlight above the gap would give 2.6 mA/cm² and 6.1%, which is Shockley and Queisser's limit. Defects, reflection and transport are left out.

| Thickness (nm) | J (mA/cm²) | Share of the light above the gap (%) | V (V) | Fill factor | Efficiency (%) |
| --- | --- | --- | --- | --- | --- |
| 50 | 0.70 | 27 | 2.481 | 0.943 | 1.6 |
| 100 | 1.08 | 42 | 2.492 | 0.943 | 2.5 |
| 200 | 1.46 | 57 | 2.500 | 0.943 | 3.4 |
| 500 | 1.78 | 69 | 2.505 | 0.943 | 4.2 |
| 1000 | 1.91 | 75 | 2.507 | 0.943 | 4.5 |
| 2000 | 1.99 | 78 | 2.508 | 0.943 | 4.7 |
| 5000 | 2.08 | 81 | 2.509 | 0.943 | 4.9 |

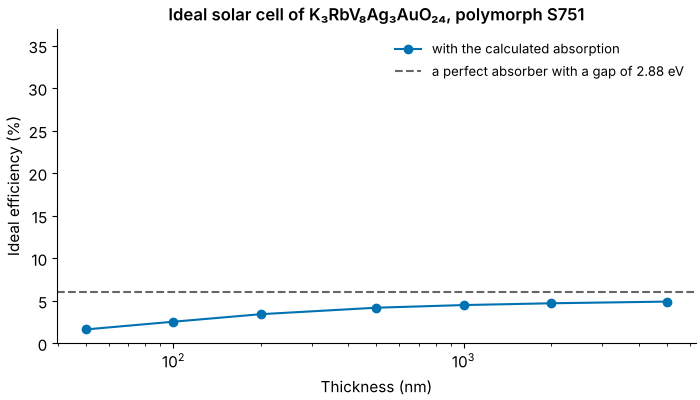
An ideal solar cell's efficiency against the film's thickness, with two passes of the light and a perfect absorber's dark current.

#### Error bars

Each value was found again from the coarser mesh's spectrum, and with the gap raised by its own error bar. Its error bar is the root of the sum of the two changes' squares. That covers the sampling of the Brillouin zone alone. The last column has each value with r²SCAN+rVV10's own gap, and so shows how much it hangs on the functional. Neither covers excitons, local fields or the lattice's motion.

|  | Finer mesh | Coarser mesh | Gap raised by its error bar | ± | With no shift |
| --- | --- | --- | --- | --- | --- |
| Mean electronic permittivity after the shift | 4.072 | 4.068 | 4.071 | 0.004 | 4.657 |
| Least principal permittivity | 3.482 | 3.480 | 3.481 | 0.003 | 3.910 |
| Greatest principal permittivity | 4.477 | 4.473 | 4.476 | 0.004 | 5.179 |
| Mean index at 589 nm | 2.1103 | 2.1092 | 2.1098 | 0.0012 | – |
| Birefringence at 589 nm without local fields | 0.2949 | 0.2946 | 0.2947 | 0.0004 | – |
| Abbe number | 12.6 | 12.6 | 12.7 | 0.0 | – |
| Energy at which absorption first reaches 1 per µm (eV) | 2.905 | 2.905 | 2.906 | 0.001 | 1.805 |
| Absorption 0.5 eV above the least direct gap (1/µm) | 4.79 | 3.72 | 4.45 | 1.12 | 3.37 |
| Absorption 1 eV above the least direct gap (1/µm) | 15.62 | 16.91 | 15.64 | 1.29 | 11.03 |
| Ideal solar efficiency of a 500 nm film (%) | 4.19 | 4.32 | 4.20 | 0.13 | 20.39 |
| Ideal solar efficiency of a 2 µm film (%) | 4.71 | 4.81 | 4.70 | 0.10 | 22.82 |
| Solar limit of a perfect absorber with the same gap (%) | 6.06 | 6.06 | 6.03 | 0.03 | 27.63 |
| Reflectance at 589 nm (%) | 12.74 | 12.72 | 12.73 | 0.02 | 18.39 |

The error bar of HSE06's gaps is the 0.0031 eV between its two meshes, and covers the mesh alone.

#### Limits

The shift rests on HSE06. Another hybrid can give another gap, which the error bars don't cover.

The exciton's radius is too small for the hydrogen model, so its binding is only a rough size.

Local fields differ between the axes, so they can change the birefringence by far more than its error bar here. A self-consistent response to a field includes them, and this spectrum doesn't.



Further known sources of error: the limited number of empty bands.

## Carrier masses of K3RbV8Ag3AuO24 (S751)

The bands are VASP's, in r²SCAN, with a Hubbard U where the polymorph has one.

The values are those of state S751, which stands for the polymorph.

### The bands

The cell, in Å, is the one relaxed in r²SCAN+rVV10, with 40 atoms. Tensors below are in its Cartesian frame, directions in square brackets are the nearest short multiples of its vectors, within 8°, and k-points are fractions of its reciprocal vectors.

```
    9.3690    -0.1086     0.0196
   -4.0640     8.4318    -0.0017
   -2.8451    -3.8931     7.8046
```

The density was found in r²SCAN without spin–orbit coupling, in VASP, with plane waves to 500 eV on a 4×4×4 mesh. rVV10, which serves the forces, is left out.

VASP printed these iterations, with the energy, its change and the residuals:

```
       N       E                     dE             d eps       ncg     rms          rms(c)
DAV:   1    -0.558183958060E+03   -0.55818E+03   -0.53585E+01 30780   0.110E+02    0.106E+02
DAV:   2    -0.722459034204E+03   -0.16428E+03   -0.74411E+02 28620   0.553E+02    0.904E+01
DAV:   3    -0.570433574405E+03    0.15203E+03   -0.31323E+02 30405   0.143E+02    0.516E+01
DAV:   4    -0.530929128809E+03    0.39504E+02   -0.68013E+01 30795   0.661E+01    0.345E+01
DAV:   5    -0.511378989775E+03    0.19550E+02   -0.42714E+01 29970   0.538E+01    0.171E+01
DAV:   6    -0.509553955059E+03    0.18250E+01   -0.18509E+01 30645   0.440E+01    0.101E+01
DAV:   7    -0.509480082081E+03    0.73873E-01   -0.68377E+00 30240   0.252E+01    0.693E+00
DAV:   8    -0.509189761058E+03    0.29032E+00   -0.10972E+00 28950   0.122E+01    0.379E+00
DAV:   9    -0.509239228903E+03   -0.49468E-01   -0.75887E-01 29445   0.108E+01    0.221E+00
DAV:  10    -0.509182802345E+03    0.56427E-01   -0.14124E-01 30570   0.471E+00    0.114E+00
DAV:  11    -0.509163034442E+03    0.19768E-01   -0.58547E-02 29220   0.240E+00    0.509E-01
DAV:  12    -0.509161029161E+03    0.20053E-02   -0.25108E-02 31125   0.115E+00    0.302E-01
DAV:  13    -0.509161879897E+03   -0.85074E-03   -0.99369E-03 30330   0.129E+00    0.268E-01
DAV:  14    -0.509160979191E+03    0.90071E-03   -0.31384E-03 30315   0.633E-01    0.105E-01
DAV:  15    -0.509160865382E+03    0.11381E-03   -0.51247E-04 17310   0.352E-01    0.543E-02
DAV:  16    -0.509160855137E+03    0.10245E-04   -0.22509E-04 15975   0.155E-01    0.239E-02
DAV:  17    -0.509160853018E+03    0.21199E-05   -0.70582E-05 12960   0.745E-02
   1 F= -.50916085E+03 E0= -.50916085E+03  d E =-.308098E-27
```

Transport needs the bands' slopes within a few kT of each edge, which a uniform mesh smooths over where a valley is narrow. So the levels were found on a 6×6×6 mesh. No band bends sharply enough near an edge to need a finer spacing there. The mesh has 112 distinct k-points. 7 valence and 14 conduction bands come within 1.2 eV of the edges, and BoltzTraP2 fitted each by a Fourier series that reaches 88 Å in real space. The density, the levels and the fit took 6390 s on 60 CPUs (AMD EPYC).

These are the levels in eV that VASP returned at those k-points, beginning with the nearest to either edge. V1 is the highest valence level and C1 the lowest conduction level.

| k | V3 | V2 | V1 | C1 | C2 | C3 |
| --- | --- | --- | --- | --- | --- | --- |
| (0, 0.5, 0) | 1.8832 | 2.0335 | 2.4306 | 4.2234 | 4.4020 | 4.4997 |
| (0, 0, 0) | 1.8934 | 2.0405 | 2.3908 | 4.2012 | 4.4187 | 4.4937 |
| (0.5, 0, 0.5) | 1.9018 | 2.0501 | 2.3887 | 4.2076 | 4.4089 | 4.4898 |
| (0.167, 0, −0.167) | 1.8945 | 2.0450 | 2.3893 | 4.2081 | 4.4115 | 4.4963 |
| (0, 0, 0.167) | 1.8827 | 2.0443 | 2.3912 | 4.2085 | 4.4011 | 4.5176 |
| (0.333, 0, 0.5) | 1.8930 | 2.0449 | 2.3865 | 4.2088 | 4.4109 | 4.4973 |
| (0.167, 0.5, −0.167) | 1.8951 | 2.0329 | 2.4221 | 4.2309 | 4.4128 | 4.5066 |
| (0.167, −0.167, −0.167) | 1.8984 | 2.0413 | 2.3912 | 4.2097 | 4.3883 | 4.5262 |
| (0.167, 0, −0.333) | 1.8823 | 2.0469 | 2.3874 | 4.2098 | 4.4044 | 4.5248 |
| (0, 0.5, 0.167) | 1.8783 | 2.0277 | 2.4219 | 4.2325 | 4.4112 | 4.5054 |
| (0.333, 0, −0.333) | 1.8990 | 2.0498 | 2.3884 | 4.2107 | 4.4052 | 4.5046 |
| (0, 0.333, 0) | 1.8866 | 2.0357 | 2.4206 | 4.2228 | 4.3898 | 4.5140 |
| (0, 0.333, 0.167) | 1.8754 | 2.0220 | 2.4205 | 4.2217 | 4.4023 | 4.5064 |
| (0.167, 0.333, −0.167) | 1.8891 | 2.0369 | 2.4203 | 4.2394 | 4.4059 | 4.5086 |
| (0, 0.167, 0) | 1.8919 | 2.0390 | 2.4007 | 4.2116 | 4.3932 | 4.5264 |
| (0.167, −0.167, 0) | 1.8974 | 2.0577 | 2.3874 | 4.2118 | 4.4101 | 4.5156 |
| (0.167, 0.333, 0) | 1.8942 | 2.0278 | 2.4198 | 4.2299 | 4.3963 | 4.5036 |
| (0.167, 0, 0.5) | 1.8638 | 2.0493 | 2.3893 | 4.2122 | 4.4150 | 4.5141 |
| (0.333, −0.167, −0.333) | 1.9052 | 2.0470 | 2.3862 | 4.2128 | 4.3988 | 4.5139 |
| (0.167, 0, 0) | 1.8901 | 2.0451 | 2.3929 | 4.2130 | 4.4118 | 4.4951 |
| (0.167, −0.167, −0.333) | 1.8817 | 2.0392 | 2.3953 | 4.2138 | 4.4005 | 4.5249 |
| (0, 0.167, 0.167) | 1.8781 | 2.0307 | 2.4051 | 4.2142 | 4.3836 | 4.5279 |
| (0, 0, 0.5) | 1.8460 | 2.0571 | 2.3941 | 4.2143 | 4.4172 | 4.5286 |
| (0, 0, 0.333) | 1.8591 | 2.0527 | 2.3929 | 4.2152 | 4.4024 | 4.5368 |
| (0.333, −0.167, −0.167) | 1.9040 | 2.0601 | 2.3823 | 4.2156 | 4.3969 | 4.5129 |
| (0.5, 0.167, 0.333) | 1.9023 | 2.0494 | 2.3849 | 4.2158 | 4.4042 | 4.4996 |
| (0.5, 0, 0.333) | 1.9036 | 2.0420 | 2.3880 | 4.2165 | 4.4046 | 4.4948 |
| (0.167, 0.5, −0.333) | 1.8809 | 2.0240 | 2.4152 | 4.2472 | 4.4346 | 4.5136 |
| (0, 0.167, 0.333) | 1.8573 | 2.0351 | 2.4023 | 4.2170 | 4.4107 | 4.5162 |
| (0, 0.167, −0.167) | 1.8863 | 2.0514 | 2.3926 | 4.2173 | 4.4352 | 4.4822 |
| (0.167, 0.5, 0) | 1.9028 | 2.0413 | 2.4140 | 4.2283 | 4.4030 | 4.4942 |
| (0.333, 0.167, 0.333) | 1.8857 | 2.0279 | 2.3851 | 4.2188 | 4.4152 | 4.4915 |
| (0.167, 0.167, 0.333) | 1.8627 | 2.0221 | 2.3936 | 4.2190 | 4.4207 | 4.4956 |
| (0.167, −0.333, −0.167) | 1.8990 | 2.0357 | 2.4075 | 4.2206 | 4.3970 | 4.5101 |
| (0.333, 0.167, 0.5) | 1.8890 | 2.0417 | 2.3905 | 4.2207 | 4.4204 | 4.4916 |
| (0.167, 0, 0.333) | 1.8625 | 2.0486 | 2.3924 | 4.2208 | 4.4004 | 4.5221 |
| (0.5, 0.167, 0.5) | 1.9075 | 2.0467 | 2.3911 | 4.2208 | 4.4082 | 4.4958 |
| (0.333, 0, 0.333) | 1.8908 | 2.0339 | 2.3865 | 4.2211 | 4.4022 | 4.5016 |
| (0.167, 0.167, 0.5) | 1.8644 | 2.0358 | 2.3882 | 4.2220 | 4.4327 | 4.4980 |
| (0.333, −0.167, 0.5) | 1.8981 | 2.0459 | 2.3899 | 4.2224 | 4.4050 | 4.5097 |
| (0.167, 0.167, 0) | 1.8868 | 2.0312 | 2.4091 | 4.2284 | 4.3836 | 4.5157 |
| (0.167, −0.333, −0.333) | 1.8813 | 2.0284 | 2.4091 | 4.2296 | 4.4194 | 4.5156 |
| (0.333, 0, −0.167) | 1.8996 | 2.0455 | 2.3904 | 4.2233 | 4.4106 | 4.4830 |
| (0, 0.333, 0.333) | 1.8608 | 2.0162 | 2.4079 | 4.2329 | 4.4320 | 4.5043 |
| (0.333, 0.333, −0.333) | 1.9072 | 2.0374 | 2.4078 | 4.2504 | 4.4276 | 4.4946 |
| (0.167, 0, 0.167) | 1.8763 | 2.0463 | 2.3940 | 4.2240 | 4.3900 | 4.5295 |
| (0, 0.333, −0.167) | 1.8841 | 2.0440 | 2.4077 | 4.2348 | 4.4097 | 4.5188 |
| (0.167, 0.167, 0.167) | 1.8752 | 2.0200 | 2.4039 | 4.2242 | 4.3900 | 4.5110 |
| (0, 0.167, 0.5) | 1.8499 | 2.0466 | 2.3944 | 4.2243 | 4.4294 | 4.5166 |
| (0.167, 0.333, −0.333) | 1.8774 | 2.0341 | 2.4072 | 4.2493 | 4.4347 | 4.4991 |
| (0.167, −0.333, 0) | 1.9033 | 2.0568 | 2.3979 | 4.2247 | 4.3934 | 4.5108 |
| (0.167, −0.167, 0.5) | 1.8639 | 2.0530 | 2.3954 | 4.2248 | 4.4137 | 4.5264 |
| (0.167, −0.167, 0.167) | 1.8828 | 2.0687 | 2.3869 | 4.2250 | 4.4384 | 4.4873 |
| (0.333, 0.333, −0.167) | 1.9194 | 2.0395 | 2.4066 | 4.2456 | 4.4186 | 4.4916 |
| (0.167, 0.333, 0.167) | 1.8846 | 2.0162 | 2.4063 | 4.2287 | 4.4098 | 4.4921 |
| (0.167, 0.167, −0.333) | 1.8795 | 2.0460 | 2.3933 | 4.2262 | 4.4324 | 4.4871 |
| (0.333, 0.5, −0.333) | 1.9112 | 2.0361 | 2.4054 | 4.2445 | 4.4359 | 4.5044 |
| (0.5, 0.167, 0.167) | 1.9024 | 2.0487 | 2.3811 | 4.2264 | 4.4012 | 4.5015 |
| (0.167, 0.167, −0.167) | 1.8894 | 2.0434 | 2.4039 | 4.2267 | 4.4153 | 4.4841 |
| (0.333, −0.333, −0.167) | 1.9126 | 2.0661 | 2.3862 | 4.2271 | 4.3983 | 4.4978 |
| (0, 0.167, −0.333) | 1.8652 | 2.0548 | 2.3892 | 4.2276 | 4.4339 | 4.5000 |
| (0, 0.5, 0.333) | 1.8661 | 2.0190 | 2.4039 | 4.2524 | 4.4386 | 4.5109 |
| (0.333, −0.167, 0) | 1.8996 | 2.0694 | 2.3818 | 4.2280 | 4.4185 | 4.4982 |
| (0.333, 0.167, −0.167) | 1.9081 | 2.0346 | 2.4027 | 4.2456 | 4.4041 | 4.4761 |
| (0.333, 0.167, 0.167) | 1.8958 | 2.0168 | 2.3885 | 4.2303 | 4.4003 | 4.4971 |
| (0.333, −0.333, −0.333) | 1.9100 | 2.0411 | 2.3948 | 4.2304 | 4.4117 | 4.5084 |
| (0.333, 0.5, 0.5) | 1.9002 | 2.0388 | 2.4013 | 4.2548 | 4.4541 | 4.4952 |
| (0.167, −0.333, 0.5) | 1.8693 | 2.0408 | 2.4008 | 4.2461 | 4.4428 | 4.5141 |
| (0.167, 0.5, 0.5) | 1.8726 | 2.0258 | 2.4001 | 4.2613 | 4.4650 | 4.4929 |
| (0.333, 0.167, −0.333) | 1.8989 | 2.0453 | 2.3993 | 4.2320 | 4.4163 | 4.4858 |
| (0.167, 0.5, 0.167) | 1.8924 | 2.0438 | 2.3988 | 4.2408 | 4.4108 | 4.4956 |
| (0.333, 0.5, −0.167) | 1.9192 | 2.0568 | 2.3982 | 4.2372 | 4.4158 | 4.4945 |
| (0.333, 0.333, 0.5) | 1.8955 | 2.0373 | 2.3981 | 4.2472 | 4.4307 | 4.4960 |
| (0.333, 0.167, 0) | 1.9083 | 2.0197 | 2.3974 | 4.2462 | 4.3921 | 4.4908 |
| (0.5, 0.5, 0.5) | 1.9168 | 2.0399 | 2.3974 | 4.2504 | 4.4508 | 4.4960 |
| (0.167, −0.167, 0.333) | 1.8663 | 2.0661 | 2.3909 | 4.2346 | 4.4170 | 4.5251 |
| (0.333, −0.333, 0.5) | 1.8995 | 2.0442 | 2.3970 | 4.2431 | 4.4268 | 4.5114 |
| (0.333, −0.333, 0) | 1.9072 | 2.0898 | 2.3802 | 4.2348 | 4.4016 | 4.4972 |
| (0.5, 0.333, 0.167) | 1.9077 | 2.0788 | 2.3788 | 4.2352 | 4.4029 | 4.4854 |
| (0.333, 0.333, 0.167) | 1.9007 | 2.0461 | 2.3856 | 4.2357 | 4.4080 | 4.4842 |
| (0.5, 0.333, 0.333) | 1.9098 | 2.0565 | 2.3872 | 4.2357 | 4.4130 | 4.4947 |
| (0.333, 0.333, 0) | 1.9170 | 2.0433 | 2.3955 | 4.2391 | 4.4061 | 4.4906 |
| (0.5, 0.333, 0.5) | 1.9148 | 2.0416 | 2.3955 | 4.2437 | 4.4217 | 4.5024 |
| (0.5, 0.333, −0.333) | 1.9181 | 2.0503 | 2.3952 | 4.2504 | 4.4348 | 4.4916 |
| (0, 0.333, 0.5) | 1.8566 | 2.0261 | 2.3948 | 4.2480 | 4.4594 | 4.4976 |
| (0, 0.5, 0.5) | 1.8593 | 2.0161 | 2.3948 | 4.2633 | 4.4735 | 4.4906 |
| (0, 0.333, −0.333) | 1.8687 | 2.0402 | 2.3946 | 4.2488 | 4.4542 | 4.4945 |
| (0.167, 0.333, 0.333) | 1.8691 | 2.0162 | 2.3930 | 4.2373 | 4.4347 | 4.4893 |
| (0.167, 0.333, 0.5) | 1.8670 | 2.0247 | 2.3935 | 4.2484 | 4.4509 | 4.4919 |
| (0.5, 0.167, −0.333) | 1.9145 | 2.0412 | 2.3934 | 4.2385 | 4.4030 | 4.4949 |
| (0.167, −0.333, 0.167) | 1.8905 | 2.0688 | 2.3894 | 4.2385 | 4.4214 | 4.5148 |
| (0.333, 0.333, 0.333) | 1.8912 | 2.0423 | 2.3870 | 4.2392 | 4.4229 | 4.4874 |
| (0.5, 0.5, 0.333) | 1.9156 | 2.0578 | 2.3922 | 4.2493 | 4.4393 | 4.4917 |
| (0.333, −0.167, 0.333) | 1.8934 | 2.0560 | 2.3891 | 4.2398 | 4.4020 | 4.5167 |
| (0.167, 0.5, 0.333) | 1.8767 | 2.0369 | 2.3917 | 4.2573 | 4.4409 | 4.4993 |
| (0.333, 0.5, 0) | 1.9142 | 2.0792 | 2.3869 | 4.2403 | 4.4024 | 4.4823 |
| (0.5, 0, 0.167) | 1.9086 | 2.0260 | 2.3865 | 4.2403 | 4.3989 | 4.4844 |
| (0.333, 0, 0.167) | 1.8949 | 2.0293 | 2.3883 | 4.2406 | 4.3882 | 4.5058 |
| (0.333, 0, 0) | 1.8973 | 2.0363 | 2.3904 | 4.2407 | 4.4005 | 4.4810 |
| (0.167, −0.333, 0.333) | 1.8739 | 2.0603 | 2.3908 | 4.2512 | 4.4674 | 4.4832 |
| (0.333, −0.333, 0.333) | 1.8948 | 2.0689 | 2.3907 | 4.2521 | 4.4487 | 4.4926 |
| (0.333, 0.5, 0.333) | 1.8960 | 2.0614 | 2.3899 | 4.2569 | 4.4410 | 4.4885 |
| (0.5, 0.333, 0) | 1.9123 | 2.0859 | 2.3786 | 4.2423 | 4.4068 | 4.4879 |
| (0.5, 0.167, −0.167) | 1.9191 | 2.0379 | 2.3894 | 4.2537 | 4.4072 | 4.4783 |
| (0.333, −0.167, 0.167) | 1.8961 | 2.0665 | 2.3850 | 4.2426 | 4.4205 | 4.4952 |
| (0.5, 0.333, −0.167) | 1.9178 | 2.0721 | 2.3868 | 4.2494 | 4.4322 | 4.4840 |
| (0.5, 0.167, 0) | 1.9115 | 2.0430 | 2.3833 | 4.2458 | 4.4100 | 4.4833 |
| (0.5, 0, 0) | 1.9113 | 2.0184 | 2.3858 | 4.2573 | 4.3957 | 4.4677 |
| (0.333, −0.333, 0.167) | 1.8994 | 2.0900 | 2.3823 | 4.2467 | 4.4310 | 4.4976 |
| (0.5, 0.5, 0) | 1.9131 | 2.1051 | 2.3764 | 4.2473 | 4.4016 | 4.4756 |
| (0.5, 0.5, 0.167) | 1.9137 | 2.0901 | 2.3816 | 4.2477 | 4.4142 | 4.4825 |
| (0.333, 0.5, 0.167) | 1.9024 | 2.0813 | 2.3828 | 4.2495 | 4.4105 | 4.4851 |

BoltzTraP2 returned 2.4306 eV for the valence band's top and 4.2012 eV for the conduction band's bottom. Their difference is a gap of 1.771 eV, against 1.775 eV in the run that relaxed the cell, which had rVV10 and other settings. A semilocal gap is too narrow, and a hybrid functional widens it by mixing in exact exchange. In separate runs in our DFT code, the dielectric-dependent hybrid of r²SCAN made this state's gap 1.927 eV wider than r²SCAN did, so for transport the two sides were moved that much further apart. That matters only for carriers that heat excites across it, and leaves the masses as they are.

A series can swing between its points, so 40 further k-points beside the edges were calculated and kept out of the fit:

| k | V1 calculated | V1 fitted | C1 calculated | C1 fitted |
| --- | --- | --- | --- | --- |
| (−0.007, 0.012, −0.012) | 2.3908 | 2.3908 | 4.2013 | 4.2013 |
| (0.019, −0.045, −0.009) | 2.3912 | 2.3912 | 4.2018 | 4.2019 |
| (−0.047, 0.031, 0.032) | 2.3905 | 2.3905 | 4.2017 | 4.2018 |
| (0.038, −0.106, 0.059) | 2.3912 | 2.3912 | 4.2060 | 4.2061 |
| (−0.007, 0.012, 0.155) | 2.3915 | 2.3915 | 4.2075 | 4.2075 |
| (0.019, −0.045, 0.158) | 2.3900 | 2.3900 | 4.2092 | 4.2092 |
| (−0.047, 0.031, 0.199) | 2.3913 | 2.3912 | 4.2084 | 4.2082 |
| (0.038, −0.106, 0.226) | 2.3890 | 2.3890 | 4.2178 | 4.2177 |
| (−0.007, 0.345, −0.012) | 2.4207 | 2.4206 | 4.2235 | 4.2235 |
| (0.019, 0.288, −0.009) | 2.4168 | 2.4168 | 4.2223 | 4.2222 |
| (−0.047, 0.364, 0.032) | 2.4207 | 2.4206 | 4.2219 | 4.2218 |
| (0.038, 0.227, 0.059) | 2.4131 | 2.4131 | 4.2189 | 4.2188 |
| (−0.007, 0.345, 0.155) | 2.4218 | 2.4217 | 4.2218 | 4.2218 |
| (0.019, 0.288, 0.158) | 2.4178 | 2.4177 | 4.2200 | 4.2199 |
| (−0.047, 0.364, 0.199) | 2.4208 | 2.4207 | 4.2239 | 4.2239 |
| (0.038, 0.227, 0.226) | 2.4102 | 2.4103 | 4.2188 | 4.2188 |
| (−0.007, −0.488, −0.012) | 2.4305 | 2.4305 | 4.2235 | 4.2234 |
| (0.019, 0.455, −0.009) | 2.4301 | 2.4301 | 4.2237 | 4.2237 |
| (−0.047, −0.469, 0.032) | 2.4300 | 2.4300 | 4.2243 | 4.2243 |
| (0.038, 0.394, 0.059) | 2.4273 | 2.4272 | 4.2231 | 4.2231 |
| (−0.007, −0.488, 0.155) | 2.4231 | 2.4231 | 4.2319 | 4.2318 |
| (0.019, 0.455, 0.158) | 2.4225 | 2.4225 | 4.2294 | 4.2293 |
| (−0.047, −0.469, 0.199) | 2.4214 | 2.4215 | 4.2367 | 4.2367 |
| (0.038, 0.394, 0.226) | 2.4152 | 2.4152 | 4.2311 | 4.2310 |
| (0.159, 0.012, −0.178) | 2.3896 | 2.3895 | 4.2085 | 4.2085 |
| (0.185, −0.045, −0.175) | 2.3877 | 2.3876 | 4.2072 | 4.2072 |
| (0.12, 0.031, −0.135) | 2.3910 | 2.3909 | 4.2073 | 4.2073 |
| (0.205, −0.106, −0.108) | 2.3864 | 2.3864 | 4.2084 | 4.2084 |
| (0.159, −0.488, −0.178) | 2.4222 | 2.4222 | 4.2308 | 4.2308 |
| (0.185, 0.455, −0.175) | 2.4219 | 2.4220 | 4.2348 | 4.2348 |
| (0.12, −0.469, −0.135) | 2.4247 | 2.4246 | 4.2266 | 4.2266 |
| (0.205, 0.394, −0.108) | 2.4202 | 2.4202 | 4.2345 | 4.2345 |
| (0.159, −0.155, −0.178) | 2.3913 | 2.3913 | 4.2092 | 4.2092 |
| (0.185, −0.212, −0.175) | 2.3931 | 2.3931 | 4.2127 | 4.2127 |
| (0.12, −0.136, −0.135) | 2.3921 | 2.3921 | 4.2075 | 4.2075 |
| (0.205, −0.273, −0.108) | 2.3932 | 2.3932 | 4.2179 | 4.2178 |
| (0.493, 0.012, 0.488) | 2.3887 | 2.3887 | 4.2077 | 4.2077 |
| (−0.481, −0.045, 0.491) | 2.3891 | 2.3890 | 4.2088 | 4.2088 |
| (0.453, 0.031, −0.468) | 2.3891 | 2.3891 | 4.2087 | 4.2087 |
| (−0.462, −0.106, −0.441) | 2.3883 | 2.3882 | 4.2115 | 4.2114 |

Over all the bands, weighted by how near each level is to its edge, the root mean square miss is 0.3 meV. The series doesn't overshoot the calculated edges.

### Valleys and band edges

A valley is a minimum of a band's distance from the gap. Minima with a barrier of under 15 meV between them count as one valley, which is placed at a point of symmetry if it holds one, and its depth is that of its lowest point. These lie within 0.3 eV of their edge. Copies are those that symmetry makes, less any that are joined in that way, and more copies or bands hold more carriers at the same energy.

| Carriers | k | Depth (eV) | Copies | Bands |
| --- | --- | --- | --- | --- |
| holes | (0, 0.5, 0) | 0.000 | 1 | 1 |
| electrons | (0, 0, 0) | 0.000 | 1 | 1 |
| electrons | (0.104, 0.167, 0.083) | 0.178 | 2 | 1 |
| electrons | (0.5, 0, 0) | 0.266 | 1 | 1 |

The highest valence band is 0.05 eV wide among the calculated points, and the lowest conduction band 0.06 eV.

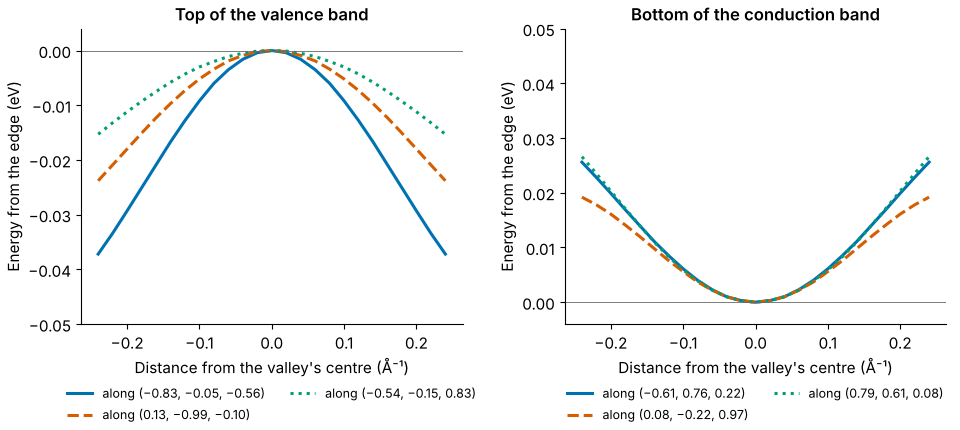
The interpolated bands of K3RbV8Ag3AuO24 (S751) near each edge, in r²SCAN, along the three principal axes of that side's conductivity. Thick lines are the band at the edge, and thin ones any of the next three that come into view. The two panels have their own scales.

The band at the holes' edge, in eV from that edge, through k = (0, 0.5, 0):

| Distance (Å⁻¹) | Along (−0.83, −0.05, −0.56) | Along (0.13, −0.99, −0.10) | Along (−0.54, −0.15, 0.83) |
| --- | --- | --- | --- |
| −0.24 | −0.0372 | −0.0238 | −0.0153 |
| −0.22 | −0.0334 | −0.0209 | −0.0132 |
| −0.20 | −0.0293 | −0.0180 | −0.0112 |
| −0.18 | −0.0251 | −0.0151 | −0.0093 |
| −0.16 | −0.0209 | −0.0123 | −0.0075 |
| −0.14 | −0.0167 | −0.0097 | −0.0058 |
| −0.12 | −0.0128 | −0.0073 | −0.0043 |
| −0.10 | −0.0092 | −0.0052 | −0.0030 |
| −0.08 | −0.0060 | −0.0034 | −0.0020 |
| −0.06 | −0.0035 | −0.0019 | −0.0011 |
| −0.04 | −0.0016 | −0.0009 | −0.0005 |
| −0.02 | −0.0004 | −0.0002 | −0.0001 |
| 0.00 | 0.0000 | 0.0000 | 0.0000 |
| 0.02 | −0.0004 | −0.0002 | −0.0001 |
| 0.04 | −0.0016 | −0.0009 | −0.0005 |
| 0.06 | −0.0035 | −0.0019 | −0.0011 |
| 0.08 | −0.0060 | −0.0034 | −0.0020 |
| 0.10 | −0.0092 | −0.0052 | −0.0030 |
| 0.12 | −0.0128 | −0.0073 | −0.0043 |
| 0.14 | −0.0167 | −0.0097 | −0.0058 |
| 0.16 | −0.0209 | −0.0123 | −0.0075 |
| 0.18 | −0.0251 | −0.0151 | −0.0093 |
| 0.20 | −0.0293 | −0.0180 | −0.0112 |
| 0.22 | −0.0334 | −0.0209 | −0.0132 |
| 0.24 | −0.0372 | −0.0238 | −0.0153 |

Its rise is its mean move away from the gap at ±0.04 Å⁻¹, and a parabola has m/mₑ = 3.81 eV Å² × k² over that rise. These masses are the fitted series' at this one point, and the next section's average over all the warm carriers.

| Along | Rise (meV) | Mass (mₑ) |
| --- | --- | --- |
| (−0.83, −0.05, −0.56) | 1.60 | 3.8 |
| (0.13, −0.99, −0.10) | 0.90 | 6.8 |
| (−0.54, −0.15, 0.83) | 0.50 | 12 |

The band at the electrons' edge, in eV from that edge, through k = (0, 0, 0):

| Distance (Å⁻¹) | Along (−0.61, 0.76, 0.22) | Along (0.08, −0.22, 0.97) | Along (0.79, 0.61, 0.08) |
| --- | --- | --- | --- |
| −0.24 | 0.0256 | 0.0192 | 0.0266 |
| −0.22 | 0.0228 | 0.0178 | 0.0235 |
| −0.20 | 0.0199 | 0.0161 | 0.0203 |
| −0.18 | 0.0169 | 0.0141 | 0.0171 |
| −0.16 | 0.0140 | 0.0120 | 0.0140 |
| −0.14 | 0.0111 | 0.0098 | 0.0110 |
| −0.12 | 0.0085 | 0.0076 | 0.0083 |
| −0.10 | 0.0061 | 0.0056 | 0.0059 |
| −0.08 | 0.0040 | 0.0037 | 0.0039 |
| −0.06 | 0.0023 | 0.0022 | 0.0022 |
| −0.04 | 0.0010 | 0.0010 | 0.0010 |
| −0.02 | 0.0003 | 0.0003 | 0.0003 |
| 0.00 | 0.0000 | 0.0000 | 0.0000 |
| 0.02 | 0.0003 | 0.0003 | 0.0003 |
| 0.04 | 0.0010 | 0.0010 | 0.0010 |
| 0.06 | 0.0023 | 0.0022 | 0.0022 |
| 0.08 | 0.0040 | 0.0037 | 0.0039 |
| 0.10 | 0.0061 | 0.0056 | 0.0059 |
| 0.12 | 0.0085 | 0.0076 | 0.0083 |
| 0.14 | 0.0111 | 0.0098 | 0.0110 |
| 0.16 | 0.0140 | 0.0120 | 0.0140 |
| 0.18 | 0.0169 | 0.0141 | 0.0171 |
| 0.20 | 0.0199 | 0.0161 | 0.0203 |
| 0.22 | 0.0228 | 0.0178 | 0.0235 |
| 0.24 | 0.0256 | 0.0192 | 0.0266 |

Its rises and masses are found in the same way.

| Along | Rise (meV) | Mass (mₑ) |
| --- | --- | --- |
| (−0.61, 0.76, 0.22) | 1.00 | 6.1 |
| (0.08, −0.22, 0.97) | 1.00 | 6.1 |
| (0.79, 0.61, 0.08) | 1.00 | 6.1 |

### Effective masses

The mass that counts for conduction averages over every valley and band that the carriers occupy. With one time τ between collisions, σ = ne²τ/m, so the calculated σ/τ and n give the tensor 1/m without any knowledge of τ.

For holes at 300 K, BoltzTraP2 returned these densities and conductivities, with σ/τ in 10¹⁶ S/(m s):

| Fermi level into the band (eV) | Holes per cm³ | xx | xy | xz | yy | yz | zz |
| --- | --- | --- | --- | --- | --- | --- | --- |
| −0.290 | 1.21×10¹⁶ | 0.0010 | 0.0000 | 0.0004 | 0.0006 | 0.0001 | 0.0007 |
| −0.270 | 2.63×10¹⁶ | 0.0021 | 0.0000 | 0.0009 | 0.0014 | 0.0001 | 0.0014 |
| −0.250 | 5.69×10¹⁶ | 0.0046 | 0.0000 | 0.0019 | 0.0030 | 0.0002 | 0.0031 |
| −0.230 | 1.23×10¹⁷ | 0.0101 | 0.0001 | 0.0041 | 0.0065 | 0.0005 | 0.0067 |
| −0.210 | 2.68×10¹⁷ | 0.0218 | 0.0001 | 0.0089 | 0.0141 | 0.0011 | 0.0145 |
| −0.190 | 5.80×10¹⁷ | 0.0473 | 0.0003 | 0.0192 | 0.0306 | 0.0025 | 0.0313 |
| −0.170 | 1.26×10¹⁸ | 0.1024 | 0.0006 | 0.0416 | 0.0663 | 0.0053 | 0.0678 |
| −0.150 | 2.72×10¹⁸ | 0.2217 | 0.0012 | 0.0900 | 0.1434 | 0.0115 | 0.1469 |
| −0.130 | 5.89×10¹⁸ | 0.4792 | 0.0026 | 0.1945 | 0.3100 | 0.0250 | 0.3174 |
| −0.110 | 1.27×10¹⁹ | 1.0325 | 0.0056 | 0.4191 | 0.6677 | 0.0539 | 0.6839 |
| −0.090 | 2.75×10¹⁹ | 2.2094 | 0.0115 | 0.8964 | 1.4280 | 0.1154 | 1.4632 |
| −0.070 | 5.88×10¹⁹ | 4.6589 | 0.0225 | 1.8886 | 3.0074 | 0.2443 | 3.0844 |

Between those rows, the 1.0×10¹⁷ holes per cm³ of a net doping of 10¹⁷ have this σ/τ, in the same unit:

```
    0.008154     0.000045     0.003311
    0.000045     0.005276     0.000425
    0.003311     0.000425     0.005402
```

Dividing by ne²/mₑ = 0.2818, also in that unit, gives 1/m in 1/mₑ:

```
    0.02894     0.00016     0.01175
    0.00016     0.01872     0.00151
    0.01175     0.00151     0.01917
```

Its principal masses are 27 along (0.83, 0.05, 0.56), over 30 along (−0.13, 0.99, 0.10) and over 30 along (−0.54, −0.15, 0.83). The conductivity mass of grains side by side is their harmonic mean, 44.9 mₑ, which says only that the band is flat and its carriers are localised. The Fermi level lies 0.235 eV from the edge, inside the gap, where one parabolic band of free electrons would hold 2.78×10¹⁵ per cm³. The density-of-states mass is therefore (1.00×10¹⁷/2.78×10¹⁵)^(2/3) = 10.9 mₑ.

With four different tenths of the k-points left out of the fit, though never the two at the edges, the conductivity mass is 45.04, 45.02, 44.91 and 45.03. Its largest change, 0.15 mₑ, is taken as the error from the sampling.

For electrons at 300 K, BoltzTraP2 returned these densities and conductivities, with σ/τ in 10¹⁶ S/(m s):

| Fermi level into the band (eV) | Electrons per cm³ | xx | xy | xz | yy | yz | zz |
| --- | --- | --- | --- | --- | --- | --- | --- |
| −0.300 | 1.02×10¹⁶ | 0.0010 | −0.0007 | −0.0002 | 0.0013 | 0.0002 | 0.0007 |
| −0.280 | 2.22×10¹⁶ | 0.0021 | −0.0014 | −0.0004 | 0.0027 | 0.0004 | 0.0016 |
| −0.260 | 4.81×10¹⁶ | 0.0045 | −0.0031 | −0.0008 | 0.0060 | 0.0008 | 0.0035 |
| −0.240 | 1.04×10¹⁷ | 0.0098 | −0.0068 | −0.0017 | 0.0129 | 0.0018 | 0.0077 |
| −0.220 | 2.26×10¹⁷ | 0.0212 | −0.0147 | −0.0038 | 0.0280 | 0.0040 | 0.0166 |
| −0.200 | 4.90×10¹⁷ | 0.0460 | −0.0320 | −0.0082 | 0.0607 | 0.0086 | 0.0359 |
| −0.180 | 1.06×10¹⁸ | 0.0997 | −0.0693 | −0.0177 | 0.1315 | 0.0187 | 0.0779 |
| −0.160 | 2.30×10¹⁸ | 0.2160 | −0.1500 | −0.0385 | 0.2849 | 0.0406 | 0.1687 |
| −0.140 | 4.99×10¹⁸ | 0.4673 | −0.3246 | −0.0833 | 0.6163 | 0.0878 | 0.3651 |
| −0.120 | 1.08×10¹⁹ | 1.0090 | −0.7009 | −0.1801 | 1.3304 | 0.1898 | 0.7884 |
| −0.100 | 2.33×10¹⁹ | 2.1689 | −1.5066 | −0.3885 | 2.8580 | 0.4085 | 1.6949 |
| −0.080 | 4.99×10¹⁹ | 4.6171 | −3.2079 | −0.8331 | 6.0769 | 0.8719 | 3.6099 |

Between those rows, the 1.0×10¹⁷ electrons per cm³ of a net doping of 10¹⁷ have this σ/τ, in the same unit:

```
    0.009385    -0.006519    -0.001669
   -0.006519     0.012380     0.001763
   -0.001669     0.001763     0.007330
```

Dividing by ne²/mₑ = 0.2818, also in that unit, gives 1/m in 1/mₑ:

```
    0.03331    -0.02313    -0.00592
   -0.02313     0.04393     0.00626
   -0.00592     0.00626     0.02601
```

Its principal masses are 16 along (−0.61, 0.76, 0.22), over 30 along (0.08, −0.22, 0.97) and over 30 along (0.79, 0.61, 0.08). The conductivity mass of grains side by side is their harmonic mean, 29.1 mₑ. The Fermi level lies 0.241 eV from the edge, inside the gap, where one parabolic band of free electrons would hold 2.23×10¹⁵ per cm³. The density-of-states mass is therefore (1.00×10¹⁷/2.23×10¹⁵)^(2/3) = 12.6 mₑ.

With four different tenths of the k-points left out of the fit, though never the two at the edges, the conductivity mass is 29.10, 29.01, 29.15 and 29.07. Its largest change, 0.099 mₑ, is taken as the error from the sampling. BoltzTraP2's four fits and sums, for both carriers, took 22 s on 4 CPUs (Intel Xeon @ 2.80GHz).

Hotter carriers reach further from the edge, where a band is no longer a parabola and other valleys begin:

| Carriers | T (K) | Lightest | Middle | Heaviest | Conductivity mass | Density-of-states mass |
| --- | --- | --- | --- | --- | --- | --- |
| holes | 300 | 27.2 | over 30 | over 30 | over 30 | 10.9 |
| holes | 600 | over 30 | over 30 | over 30 | over 30 | 8.23 |
| holes | 900 | over 30 | over 30 | over 30 | over 30 | 6.39 |
| electrons | 300 | 15.6 | over 30 | over 30 | 29.1 | 12.6 |
| electrons | 600 | 29.0 | over 30 | over 30 | over 30 | 8.98 |
| electrons | 900 | over 30 | over 30 | over 30 | over 30 | 7.20 |

### The undoped crystal

A band holds carriers as N = 2(m kT/2πħ²)^(3/2) levels at its edge would, with m the density-of-states mass above. Heat then excites nᵢ = √(N_c N_v) exp(−E_g/2kT) of each kind. The gap is 1.771 + 1.927 = 3.698 eV, with the correction from the dielectric-dependent hybrid of r²SCAN, and is kept at its value for atoms at rest. Hybrids differ in how much exact exchange they mix in, and so in the gap. In the calculation of this polymorph's optics, HSE06 widens it by 2.879 − 1.775 = 1.104 eV. That would multiply nᵢ at 300 K by exp((1.927 − 1.104) eV/2kT), which is about 8.2×10⁶, and shows how uncertain nᵢ is.

| T (K) | N_c (per cm³) | N_v (per cm³) | E_g/2kT | nᵢ (per cm³) | Fermi level above the valence top (eV) |
| --- | --- | --- | --- | --- | --- |
| 300 | 1.12×10²¹ | 9.02×10²⁰ | 71.52 | 8.79×10⁻¹¹ | 1.846 |
| 600 | 1.91×10²¹ | 1.67×10²¹ | 35.76 | 5.29×10⁵ | 1.845 |
| 900 | 2.52×10²¹ | 2.11×10²¹ | 23.84 | 1.02×10¹¹ | 1.842 |

### Limits

A mass's error bar is its largest change when a tenth of the k-points is left out of the fit. That covers the sampling alone, and not the functional or the model. Spin–orbit coupling is left out of S751, though heavy elements make up much of a band edge in the run that relaxed the cell, so that side's mass is uncertain. No Boltzmann mobility is given for holes. The holes' conductivity mass is over 3 electron masses, so they would go only about an atomic spacing between collisions, and band transport doesn't describe them. No Boltzmann mobility is given for electrons. The electrons' conductivity mass is over 3 electron masses, so they would go only about an atomic spacing between collisions, and band transport doesn't describe them. Whether the crystal can be doped is a question for its defects.

## Thermoelectric transport in K3RbV8Ag3AuO24 (S751)

The bands are VASP's, in r²SCAN, with a Hubbard U where the polymorph has one.

The values are those of state S751, which stands for the polymorph. The bands, and any rates of scattering, are those of the calculation of the carriers.

### From the bands alone

The Seebeck coefficient S is the mean entropy that a carrier takes with it, over its charge. It depends on how the time between collisions changes with energy, and not on its size, so with few carriers, all of one kind, the bands nearly settle it. Rigid bands are filled to each doping. Two simple models show how much it hangs on the scattering: one time for all carriers, and a rate in proportion to the density of states, as sound waves give. σ/τ is the conductivity for each second of that one time. A mean S is tr(σS)/tr σ, in which each direction counts by its conductivity, so off-diagonal terms can put it outside the three entries shown. The second model's rate can turn the sign of S, which is that model's doing and no prediction. Where heat excites about as many carriers as the doping gives, electrons and holes cancel in S, which then hangs on the gap and on the ratio of their times.

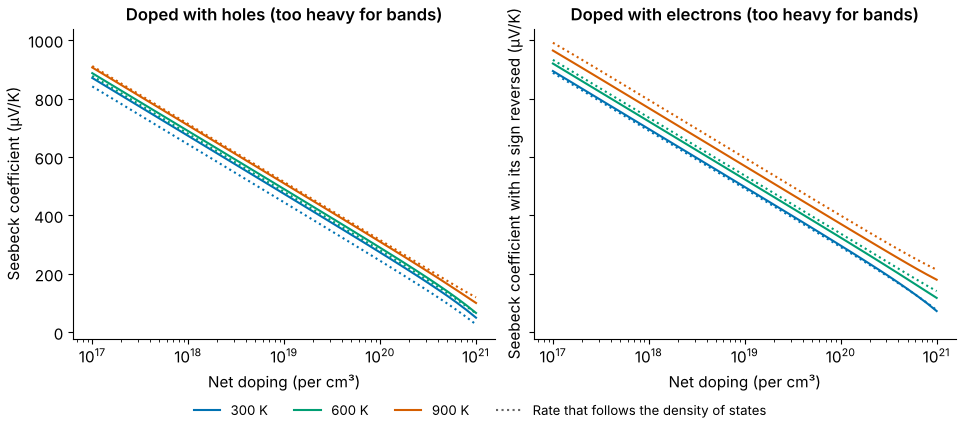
The Seebeck coefficient of K3RbV8Ag3AuO24 (S751) from its bands alone, for grains side by side. Solid lines give every carrier the same time between collisions, and dotted ones a rate of scattering in proportion to the density of states. Where the carriers are too heavy for bands, the values are only formal.

With holes, which are too heavy for band transport, so that these are formal values, BoltzTraP2's sums give the following, with S in μV/K:

| T (K) | Net doping per cm³ | Fermi level into the band (eV) | S xx | S yy | S zz | Mean S | Mean S in the second model | σ/τ (S/(m s)) |
| --- | --- | --- | --- | --- | --- | --- | --- | --- |
| 300 | 10¹⁷ | −0.235 | +873 | +867 | +872 | +871 | +842 | 6.28×10¹³ |
| 300 | 3×10¹⁷ | −0.207 | +779 | +773 | +777 | +776 | +747 | 1.88×10¹⁴ |
| 300 | 10¹⁸ | −0.176 | +675 | +669 | +673 | +672 | +643 | 6.27×10¹⁴ |
| 300 | 3×10¹⁸ | −0.147 | +580 | +574 | +578 | +577 | +548 | 1.88×10¹⁵ |
| 300 | 10¹⁹ | −0.116 | +476 | +470 | +475 | +474 | +445 | 6.25×10¹⁵ |
| 300 | 3×10¹⁹ | −0.088 | +381 | +375 | +379 | +378 | +350 | 1.85×10¹⁶ |
| 300 | 10²⁰ | −0.056 | +276 | +270 | +274 | +273 | +245 | 5.96×10¹⁶ |
| 300 | 3×10²⁰ | −0.025 | +177 | +171 | +175 | +174 | +146 | 1.61×10¹⁷ |
| 300 | 10²¹ | +0.014 | +53 | +46 | +51 | +50 | +27 | 3.65×10¹⁷ |
| 600 | 10¹⁷ | −0.503 | +888 | +887 | +887 | +887 | +878 | 2.85×10¹³ |
| 600 | 3×10¹⁷ | −0.446 | +793 | +793 | +793 | +792 | +783 | 8.55×10¹³ |
| 600 | 10¹⁸ | −0.384 | +690 | +689 | +689 | +689 | +679 | 2.85×10¹⁴ |
| 600 | 3×10¹⁸ | −0.327 | +595 | +594 | +594 | +594 | +585 | 8.55×10¹⁴ |
| 600 | 10¹⁹ | −0.265 | +491 | +490 | +490 | +490 | +481 | 2.84×10¹⁵ |
| 600 | 3×10¹⁹ | −0.207 | +396 | +395 | +395 | +395 | +386 | 8.46×10¹⁵ |
| 600 | 10²⁰ | −0.144 | +291 | +290 | +290 | +289 | +281 | 2.74×10¹⁶ |
| 600 | 3×10²⁰ | −0.084 | +191 | +190 | +190 | +190 | +182 | 7.59×10¹⁶ |
| 600 | 10²¹ | −0.007 | +67 | +69 | +66 | +66 | +65 | 1.84×10¹⁷ |
| 900 | 10¹⁷ | −0.772 | +905 | +916 | +905 | +906 | +911 | 1.88×10¹³ |
| 900 | 3×10¹⁷ | −0.687 | +811 | +821 | +810 | +812 | +817 | 5.65×10¹³ |
| 900 | 10¹⁸ | −0.593 | +707 | +718 | +707 | +708 | +713 | 1.88×10¹⁴ |
| 900 | 3×10¹⁸ | −0.508 | +612 | +623 | +612 | +613 | +618 | 5.65×10¹⁴ |
| 900 | 10¹⁹ | −0.415 | +508 | +519 | +508 | +509 | +515 | 1.88×10¹⁵ |
| 900 | 3×10¹⁹ | −0.329 | +413 | +424 | +413 | +414 | +420 | 5.60×10¹⁵ |
| 900 | 10²⁰ | −0.234 | +308 | +320 | +308 | +310 | +316 | 1.82×10¹⁶ |
| 900 | 3×10²⁰ | −0.144 | +211 | +224 | +210 | +212 | +220 | 5.10×10¹⁶ |
| 900 | 10²¹ | −0.030 | +97 | +119 | +96 | +100 | +119 | 1.31×10¹⁷ |

With four different tenths of the k-points left out of the fit, the mean S at 300 K and 10¹⁹ holes per cm³ is +473.6, +473.6, +473.6 and +473.7.

With electrons, which are too heavy for band transport, so that these are formal values, BoltzTraP2's sums give the following, with S in μV/K:

| T (K) | Net doping per cm³ | Fermi level into the band (eV) | S xx | S yy | S zz | Mean S | Mean S in the second model | σ/τ (S/(m s)) |
| --- | --- | --- | --- | --- | --- | --- | --- | --- |
| 300 | 10¹⁷ | −0.241 | −894 | −887 | −898 | −894 | −888 | 9.70×10¹³ |
| 300 | 3×10¹⁷ | −0.213 | −799 | −792 | −804 | −800 | −794 | 2.91×10¹⁴ |
| 300 | 10¹⁸ | −0.182 | −696 | −688 | −700 | −696 | −690 | 9.70×10¹⁴ |
| 300 | 3×10¹⁸ | −0.153 | −601 | −594 | −605 | −601 | −595 | 2.91×10¹⁵ |
| 300 | 10¹⁹ | −0.122 | −497 | −490 | −501 | −497 | −491 | 9.67×10¹⁵ |
| 300 | 3×10¹⁹ | −0.093 | −402 | −394 | −406 | −402 | −397 | 2.88×10¹⁶ |
| 300 | 10²⁰ | −0.061 | −296 | −289 | −301 | −297 | −292 | 9.42×10¹⁶ |
| 300 | 3×10²⁰ | −0.031 | −197 | −190 | −201 | −197 | −194 | 2.65×10¹⁷ |
| 300 | 10²¹ | +0.009 | −71 | −66 | −77 | −73 | −76 | 6.82×10¹⁷ |
| 600 | 10¹⁷ | −0.510 | −915 | −916 | −931 | −920 | −933 | 5.23×10¹³ |
| 600 | 3×10¹⁷ | −0.453 | −820 | −821 | −837 | −825 | −838 | 1.57×10¹⁴ |
| 600 | 10¹⁸ | −0.391 | −716 | −717 | −733 | −722 | −735 | 5.23×10¹⁴ |
| 600 | 3×10¹⁸ | −0.334 | −622 | −623 | −638 | −627 | −640 | 1.57×10¹⁵ |
| 600 | 10¹⁹ | −0.271 | −518 | −519 | −535 | −523 | −536 | 5.22×10¹⁵ |
| 600 | 3×10¹⁹ | −0.214 | −423 | −424 | −440 | −428 | −442 | 1.56×10¹⁶ |
| 600 | 10²⁰ | −0.151 | −318 | −320 | −336 | −324 | −338 | 5.09×10¹⁶ |
| 600 | 3×10²⁰ | −0.091 | −221 | −223 | −240 | −227 | −243 | 1.45×10¹⁷ |
| 600 | 10²¹ | −0.015 | −108 | −114 | −135 | −118 | −141 | 3.90×10¹⁷ |
| 900 | 10¹⁷ | −0.786 | −956 | −959 | −979 | −964 | −991 | 3.84×10¹³ |
| 900 | 3×10¹⁷ | −0.701 | −863 | −865 | −886 | −871 | −899 | 1.15×10¹⁴ |
| 900 | 10¹⁸ | −0.607 | −759 | −761 | −783 | −767 | −795 | 3.84×10¹⁴ |
| 900 | 3×10¹⁸ | −0.522 | −665 | −667 | −688 | −673 | −701 | 1.15×10¹⁵ |
| 900 | 10¹⁹ | −0.429 | −561 | −563 | −585 | −569 | −597 | 3.84×10¹⁵ |
| 900 | 3×10¹⁹ | −0.343 | −466 | −468 | −490 | −474 | −502 | 1.15×10¹⁶ |
| 900 | 10²⁰ | −0.248 | −362 | −365 | −387 | −371 | −400 | 3.77×10¹⁶ |
| 900 | 3×10²⁰ | −0.159 | −268 | −271 | −293 | −277 | −307 | 1.09×10¹⁷ |
| 900 | 10²¹ | −0.051 | −169 | −173 | −197 | −180 | −214 | 3.20×10¹⁷ |

With four different tenths of the k-points left out of the fit, the mean S at 300 K and 10¹⁹ electrons per cm³ is −497.2, −497.3, −497.0 and −497.2.

### Limits

The error bar on a Seebeck coefficient from the bands alone is its largest change when a tenth of the k-points is left out of the fit. That covers the sampling alone, and not the functional or the model. Spin–orbit coupling is left out of S751, though heavy elements make up much of a band edge in the run that relaxed the cell, so that side's mass is uncertain. No power factor is given for holes. The holes' conductivity mass is over 3 electron masses, so they would go only about an atomic spacing between collisions, and band transport doesn't describe them. No power factor is given for electrons. The electrons' conductivity mass is over 3 electron masses, so they would go only about an atomic spacing between collisions, and band transport doesn't describe them. The holes are so heavy that they may hop, and the Seebeck coefficient of a band then doesn't apply. The electrons are so heavy that they may hop, and the Seebeck coefficient of a band then doesn't apply. The bands are taken as rigid, and as they are at 0 K. Whether the crystal can be doped so far, or survives these temperatures, isn't decided here.
